# Simulated properties of KRbV3AgO9, polymorph F1 (part 1 of 4)

The nominal charges in KRbV3AgO9 are K +1, Rb +1, V +5, Ag +1 and O -2. A structure search gave the polymorphs and their orderings their names. “The learned potential” is the interatomic potential of that search. PET-MAD and PET-OMat are open learned potentials, and are named wherever they're used. These logs supplement a report on the compound, whose other calculations supply the inputs that aren't derived here.

F1-1, one ordering of polymorph F1, as relaxed in r²SCAN+rVV10 with no U, in fractional coordinates:
C2/c; a 17.125, b 10.344, c 11.157, α 90.0, β 108.3, γ 90.0
K 4e 0.500 0.556 0.750
K 4e 0.500 0.162 0.750
Rb 8f 0.660 0.055 0.415
V 8f 0.391 0.652 0.433
V 8f 0.769 0.163 0.732
V 8f 0.437 0.819 0.903
Ag 8f 0.824 0.853 0.584
O 8f 0.885 0.009 0.496
O 8f 0.763 0.015 0.679
O 8f 0.441 0.967 0.853
O 8f 0.294 0.735 0.392
O 8f 0.373 0.725 0.773
O 8f 0.462 0.748 0.552
O 8f 0.420 0.640 0.306
O 8f 0.734 0.171 0.855
O 8f 0.602 0.818 0.480
K has 6 or 8 O at 2.62–2.94 Å; Rb has 8 O at 2.83–3.03 Å; V has 4 O at 1.64–1.80 Å; Ag has 6 O at 2.31–2.54 Å.
By those neighbours, the K polyhedra share edges with one another and form isolated groups; the Rb polyhedra share edges with one another and form isolated groups; the V polyhedra share corners with one another and form chains; the Ag polyhedra share edges with one another and form isolated groups. All the bonds between cations and anions together form a three-dimensional network.

A calculation below may use another cell or other axes, or relax the structure again.

## Charges and bonding of KRbV3AgO9 in polymorph F1

Values are weighted means over 2 orderings of this polymorph, ordering F1-1 (C2/c) (81%) and ordering F1-3 (P1) (14%), which together stand for 95% of its weight at 300 K. Each one's share includes the orderings that it stands for, which have no DFT of their own.

Bader's analysis divides space at the surfaces across which the electron density has no gradient, so that each nucleus has a basin. The basins were found in the density of all electrons, rebuilt from the projector-augmented waves, with the weights of Yu and Trinkle in critic2. The smooth valence density was then added up in them, since a grid can't resolve the cusps at the nuclei.

### Ordering F1-1 (C2/c)

The cell has 60 atoms, and these vectors in Å, which fix the axes x, y and z and all fractional coordinates: a₁ = (8.5623, -5.1720, -0.0002); a₂ = (8.5623, 5.1720, -0.0002); a₃ = (-3.5101, 0.0000, 10.5909). The density is that of r²SCAN+rVV10 in VASP at 600 eV, on a 2×2×2 mesh of k-points, and is tabulated on a grid of 144×144×160 points.

```
       N       E                     dE             d eps       ncg     rms          rms(c)
DAV:   1    -0.712280879143E+03   -0.71228E+03   -0.16344E+01  6742   0.403E+01    0.225E+01
DAV:   2    -0.712505344511E+03   -0.22447E+00   -0.17617E+01  7128   0.507E+01    0.217E+01
DAV:   3    -0.709069417290E+03    0.34359E+01   -0.58135E+00  7104   0.377E+01    0.133E+01
DAV:   4    -0.709109715668E+03   -0.40298E-01   -0.10908E+00  7336   0.857E+00    0.102E+01
DAV:   5    -0.709054925987E+03    0.54790E-01   -0.26952E-01  7336   0.555E+00    0.970E-01
DAV:   6    -0.709055703624E+03   -0.77764E-03   -0.69527E-02  7528   0.186E+00    0.108E+00
DAV:   7    -0.709055258225E+03    0.44540E-03   -0.16693E-02  7512   0.908E-01    0.555E-01
DAV:   8    -0.709053186227E+03    0.20720E-02   -0.13055E-02  7536   0.654E-01    0.566E-01
DAV:   9    -0.709053271464E+03   -0.85237E-04   -0.60165E-03  7536   0.442E-01    0.879E-02
DAV:  10    -0.709053511459E+03   -0.23999E-03   -0.25450E-03  7488   0.342E-01    0.213E-01
DAV:  11    -0.709053595697E+03   -0.84238E-04   -0.10766E-03  6856   0.193E-01    0.169E-01
DAV:  12    -0.709053649275E+03   -0.53578E-04   -0.60704E-04  5784   0.145E-01    0.624E-02
DAV:  13    -0.709053685547E+03   -0.36272E-04   -0.36056E-04  5144   0.111E-01    0.304E-02
DAV:  14    -0.709053713232E+03   -0.27685E-04   -0.21889E-04  4808   0.800E-02    0.405E-02
DAV:  15    -0.709053725352E+03   -0.12120E-04   -0.12961E-04  4400   0.661E-02
   1 F= -.70905373E+03 E0= -.70905373E+03  d E =-.372823E-55
```

This is critic2's table, with the atoms in order of atomic number. Volumes are in bohr³, each of 0.14818 Å³. The last column has the valence electrons in each basin, and the columns cp, ncp and mult, which label the sites, aren't used. Nor are Pop and Lap, the sums of the whole density and its Laplacian, which the cusps spoil.

```
* Integrated atomic properties
# Integrable properties 1 to 4
# Id   cp   ncp   Name  Z   mult     Volume            Pop             Lap          electrons
  1    1    1      O    8   --   1.20414173E+02  8.97573271E+00 -2.84831747E-02  6.96395122E+00
  2    2    2      O    8   --   1.16132213E+02  8.93432489E+00 -2.99566630E-02  6.94917943E+00
  3    3    3      O    8   --   1.28992927E+02  8.93949288E+00  2.90420879E-01  6.96057965E+00
  4    4    2      O    8   --   1.16132213E+02  8.93432489E+00 -2.99566630E-02  6.94917943E+00
  5    5    4      O    8   --   1.09085638E+02  9.10182161E+00 -3.11413620E+00  7.12223719E+00
  6    6    5      O    8   --   1.10695404E+02  9.11753875E+00 -1.23693848E+00  7.12366116E+00
  7    7    4      O    8   --   1.09085638E+02  9.10182161E+00 -3.11413620E+00  7.12223719E+00
  8    8    6      O    8   --   1.12859889E+02  9.12828079E+00 -1.19649697E+00  7.13341921E+00
  9    9    7      O    8   --   1.09918819E+02  8.97820995E+00 -1.82233242E+00  6.97085398E+00
  10   10   8      O    8   --   1.00135367E+02  8.94595861E+00 -9.98693766E-01  6.96342028E+00
  11   11   7      O    8   --   1.09918819E+02  8.97820995E+00 -1.82233242E+00  6.97085398E+00
  12   12   9      O    8   --   1.04550389E+02  8.95706921E+00 -2.21185048E-01  6.97046956E+00
  13   13   2      O    8   --   1.16132213E+02  8.93432489E+00 -2.99566629E-02  6.94917943E+00
  14   14   1      O    8   --   1.20414173E+02  8.97573271E+00 -2.84831749E-02  6.96395122E+00
  15   15   2      O    8   --   1.16132213E+02  8.93432489E+00 -2.99566629E-02  6.94917943E+00
  16   16   3      O    8   --   1.28992927E+02  8.93949288E+00  2.90420879E-01  6.96057965E+00
  17   17   5      O    8   --   1.10695404E+02  9.11753875E+00 -1.23693848E+00  7.12366116E+00
  18   18   4      O    8   --   1.09085638E+02  9.10182161E+00 -3.11413620E+00  7.12223719E+00
  19   19   6      O    8   --   1.12859889E+02  9.12828079E+00 -1.19649697E+00  7.13341921E+00
  20   20   4      O    8   --   1.09085638E+02  9.10182161E+00 -3.11413620E+00  7.12223719E+00
  21   21   8      O    8   --   1.00135367E+02  8.94595861E+00 -9.98693766E-01  6.96342028E+00
  22   22   7      O    8   --   1.09918819E+02  8.97820995E+00 -1.82233242E+00  6.97085398E+00
  23   23   9      O    8   --   1.04550389E+02  8.95706921E+00 -2.21185048E-01  6.97046956E+00
  24   24   7      O    8   --   1.09918819E+02  8.97820995E+00 -1.82233242E+00  6.97085398E+00
  25   25   3      O    8   --   1.28992927E+02  8.93949288E+00  2.90420879E-01  6.96057965E+00
  26   26   3      O    8   --   1.28992927E+02  8.93949288E+00  2.90420879E-01  6.96057965E+00
  27   27   1      O    8   --   1.20414173E+02  8.97573271E+00 -2.84831747E-02  6.96395122E+00
  28   28   1      O    8   --   1.20414173E+02  8.97573271E+00 -2.84831748E-02  6.96395122E+00
  29   29   6      O    8   --   1.12859889E+02  9.12828079E+00 -1.19649697E+00  7.13341921E+00
  30   30   6      O    8   --   1.12859889E+02  9.12828079E+00 -1.19649697E+00  7.13341921E+00
  31   31   5      O    8   --   1.10695404E+02  9.11753875E+00 -1.23693848E+00  7.12366116E+00
  32   32   5      O    8   --   1.10695404E+02  9.11753875E+00 -1.23693848E+00  7.12366116E+00
  33   33   9      O    8   --   1.04550389E+02  8.95706921E+00 -2.21185048E-01  6.97046956E+00
  34   34   9      O    8   --   1.04550389E+02  8.95706921E+00 -2.21185048E-01  6.97046956E+00
  35   35   8      O    8   --   1.00135367E+02  8.94595861E+00 -9.98693766E-01  6.96342028E+00
  36   36   8      O    8   --   1.00135367E+02  8.94595861E+00 -9.98693766E-01  6.96342028E+00
  37   37   10     K    19  --   1.26537948E+02  2.12071187E+01  1.14728955E+01  8.12528109E+00
  38   38   11     K    19  --   1.22494698E+02  1.81786755E+01  3.99803771E-01  8.13397127E+00
  39   39   11     K    19  --   1.22494698E+02  1.81786755E+01  3.99803771E-01  8.13397127E+00
  40   40   10     K    19  --   1.26537948E+02  2.12071187E+01  1.14728955E+01  8.12528109E+00
  41   41   12     V    23  --   5.43713156E+01  2.02723742E+01  2.00541300E+00  1.08031661E+01
  42   42   13     V    23  --   5.42729844E+01  2.09202891E+01 -1.58504754E+00  1.08081861E+01
  43   43   14     V    23  --   5.41613015E+01  2.02633400E+01  8.63955523E-01  1.08046943E+01
  44   44   13     V    23  --   5.42729844E+01  2.09202891E+01 -1.58504754E+00  1.08081861E+01
  45   45   13     V    23  --   5.42729844E+01  2.09202891E+01 -1.58504754E+00  1.08081861E+01
  46   46   12     V    23  --   5.43713156E+01  2.02723742E+01  2.00541300E+00  1.08031661E+01
  47   47   13     V    23  --   5.42729844E+01  2.09202891E+01 -1.58504754E+00  1.08081861E+01
  48   48   14     V    23  --   5.41613015E+01  2.02633400E+01  8.63955523E-01  1.08046943E+01
  49   49   14     V    23  --   5.41613015E+01  2.02633400E+01  8.63955523E-01  1.08046943E+01
  50   50   14     V    23  --   5.41613015E+01  2.02633400E+01  8.63955523E-01  1.08046943E+01
  51   51   12     V    23  --   5.43713156E+01  2.02723742E+01  2.00541300E+00  1.08031661E+01
  52   52   12     V    23  --   5.43713156E+01  2.02723742E+01  2.00541300E+00  1.08031661E+01
  53   53   15     Rb   37  --   1.62340757E+02  3.49689583E+01  2.01178724E+00  8.11831402E+00
  54   54   15     Rb   37  --   1.62340757E+02  3.49689583E+01  2.01178724E+00  8.11831402E+00
  55   55   15     Rb   37  --   1.62340757E+02  3.49689583E+01  2.01178724E+00  8.11831402E+00
  56   56   15     Rb   37  --   1.62340757E+02  3.49689583E+01  2.01178724E+00  8.11831402E+00
  57   57   16     Ag   47  --   1.20052623E+02  4.45027606E+01 -8.74655997E-01  1.81782411E+01
  58   58   16     Ag   47  --   1.20052623E+02  4.45027606E+01 -8.74655997E-01  1.81782411E+01
  59   59   16     Ag   47  --   1.20052623E+02  4.45027606E+01 -8.74655997E-01  1.81782411E+01
  60   60   16     Ag   47  --   1.20052623E+02  4.45027606E+01 -8.74655997E-01  1.81782411E+01
------------------------------------------------------------------------------------------------
  Sum                            6.33000049E+03  9.66796195E+02  8.94972985E-12  5.19999998E+02
```

critic2 took 11.2 s, reading the grids included, with 16 threads (AMD EPYC).

The basins hold 520.001 of the cell's 520 valence electrons, and fill 938.01 of its 938.01 Å³. An atom's charge is the valence count that the calculation gives it, less the electrons N in its basin. Its radius is that of a sphere of the basin's volume.

| Site | Atoms | Fractional position | Valence | N | Charge (e) | Volume (Å³) | Radius (Å) |
| --- | --- | --- | --- | --- | --- | --- | --- |
| K1 | 2 | 0.944 0.056 0.750 | 9 | 8.125 | +0.875 | 18.75 | 1.65 |
| K2 | 2 | 0.338 0.662 0.750 | 9 | 8.134 | +0.866 | 18.15 | 1.63 |
| Rb | 4 | 0.605 0.716 0.415 | 9 | 8.118 | +0.882 | 24.06 | 1.79 |
| V1 | 4 | 0.739 0.042 0.433 | 13 | 10.803 | +2.197 | 8.06 | 1.24 |
| V2 | 4 | 0.606 0.932 0.732 | 13 | 10.808 | +2.192 | 8.04 | 1.24 |
| V3 | 4 | 0.617 0.256 0.903 | 13 | 10.805 | +2.195 | 8.03 | 1.24 |
| Ag | 4 | 0.971 0.677 0.584 | 19 | 18.178 | +0.822 | 17.79 | 1.62 |
| O1 | 4 | 0.876 0.894 0.496 | 6 | 6.964 | -0.964 | 17.84 | 1.62 |
| O2 | 4 | 0.748 0.777 0.679 | 6 | 6.949 | -0.949 | 17.21 | 1.60 |
| O3 | 4 | 0.474 0.408 0.853 | 6 | 6.961 | -0.961 | 19.11 | 1.66 |
| O4 | 4 | 0.559 0.028 0.392 | 6 | 7.122 | -1.122 | 16.16 | 1.57 |
| O5 | 4 | 0.648 0.097 0.773 | 6 | 7.124 | -1.124 | 16.40 | 1.58 |
| O6 | 4 | 0.714 0.210 0.552 | 6 | 7.133 | -1.133 | 16.72 | 1.59 |
| O7 | 4 | 0.780 0.059 0.306 | 6 | 6.971 | -0.971 | 16.29 | 1.57 |
| O8 | 4 | 0.563 0.905 0.855 | 6 | 6.963 | -0.963 | 14.84 | 1.52 |
| O9 | 4 | 0.784 0.420 0.480 | 6 | 6.971 | -0.971 | 15.49 | 1.55 |

For an error bar the charges were found again in r²SCAN with lighter settings: 500 eV, a 2×2×1 mesh, a grid of 120×120×144 points and no rVV10.

```
* Integrated atomic properties
# Integrable properties 1 to 4
# Id   cp   ncp   Name  Z   mult     Volume            Pop             Lap          electrons
  1    1    1      O    8   --   1.20346511E+02  8.92153075E+00 -6.83906929E-01  6.96004593E+00
  2    2    2      O    8   --   1.15965225E+02  8.95282012E+00  1.54255908E+00  6.94487516E+00
  3    3    3      O    8   --   1.28840050E+02  9.12203321E+00  1.41823640E+00  6.95597612E+00
  4    4    2      O    8   --   1.15965225E+02  8.95282012E+00  1.54255908E+00  6.94487516E+00
  5    5    4      O    8   --   1.08972653E+02  9.06709288E+00 -1.64794144E+00  7.11662930E+00
  6    6    5      O    8   --   1.10544716E+02  9.05641582E+00  4.43865558E-02  7.11828020E+00
  7    7    4      O    8   --   1.08972653E+02  9.06709288E+00 -1.64794144E+00  7.11662930E+00
  8    8    6      O    8   --   1.12531223E+02  9.07936192E+00 -4.55541406E+00  7.12753910E+00
  9    9    7      O    8   --   1.09864447E+02  8.95500907E+00  1.05521982E+00  6.96598578E+00
  10   10   8      O    8   --   1.00083843E+02  8.92590499E+00 -1.21504159E+00  6.95932943E+00
  11   11   7      O    8   --   1.09864447E+02  8.95500907E+00  1.05521982E+00  6.96598578E+00
  12   12   9      O    8   --   1.04457563E+02  8.95000147E+00  2.52937781E+00  6.96591610E+00
  13   13   2      O    8   --   1.15965225E+02  8.95282012E+00  1.54255908E+00  6.94487516E+00
  14   14   1      O    8   --   1.20346511E+02  8.92153075E+00 -6.83906929E-01  6.96004593E+00
  15   15   2      O    8   --   1.15965225E+02  8.95282012E+00  1.54255908E+00  6.94487516E+00
  16   16   3      O    8   --   1.28840050E+02  9.12203321E+00  1.41823640E+00  6.95597612E+00
  17   17   5      O    8   --   1.10544716E+02  9.05641582E+00  4.43865558E-02  7.11828020E+00
  18   18   4      O    8   --   1.08972653E+02  9.06709288E+00 -1.64794144E+00  7.11662930E+00
  19   19   6      O    8   --   1.12531223E+02  9.07936192E+00 -4.55541406E+00  7.12753910E+00
  20   20   4      O    8   --   1.08972653E+02  9.06709288E+00 -1.64794144E+00  7.11662930E+00
  21   21   8      O    8   --   1.00083843E+02  8.92590499E+00 -1.21504159E+00  6.95932943E+00
  22   22   7      O    8   --   1.09864447E+02  8.95500907E+00  1.05521982E+00  6.96598578E+00
  23   23   9      O    8   --   1.04457563E+02  8.95000147E+00  2.52937781E+00  6.96591610E+00
  24   24   7      O    8   --   1.09864447E+02  8.95500907E+00  1.05521982E+00  6.96598578E+00
  25   25   3      O    8   --   1.28840050E+02  9.12203321E+00  1.41823640E+00  6.95597612E+00
  26   26   3      O    8   --   1.28840050E+02  9.12203321E+00  1.41823640E+00  6.95597612E+00
  27   27   1      O    8   --   1.20346511E+02  8.92153075E+00 -6.83906929E-01  6.96004593E+00
  28   28   1      O    8   --   1.20346511E+02  8.92153075E+00 -6.83906929E-01  6.96004593E+00
  29   29   6      O    8   --   1.12531223E+02  9.07936192E+00 -4.55541406E+00  7.12753910E+00
  30   30   6      O    8   --   1.12531223E+02  9.07936192E+00 -4.55541406E+00  7.12753910E+00
  31   31   5      O    8   --   1.10544716E+02  9.05641582E+00  4.43865557E-02  7.11828020E+00
  32   32   5      O    8   --   1.10544716E+02  9.05641582E+00  4.43865556E-02  7.11828020E+00
  33   33   9      O    8   --   1.04457563E+02  8.95000147E+00  2.52937781E+00  6.96591610E+00
  34   34   9      O    8   --   1.04457563E+02  8.95000147E+00  2.52937781E+00  6.96591610E+00
  35   35   8      O    8   --   1.00083843E+02  8.92590499E+00 -1.21504159E+00  6.95932943E+00
  36   36   8      O    8   --   1.00083843E+02  8.92590499E+00 -1.21504159E+00  6.95932943E+00
  37   37   10     K    19  --   1.26544303E+02  1.99430820E+01 -1.85427365E+00  8.12429609E+00
  38   38   11     K    19  --   1.22579220E+02  1.76661343E+01 -1.52300901E+00  8.13396447E+00
  39   39   11     K    19  --   1.22579220E+02  1.76661343E+01 -1.52300901E+00  8.13396447E+00
  40   40   10     K    19  --   1.26544303E+02  1.99430820E+01 -1.85427365E+00  8.12429609E+00
  41   41   12     V    23  --   5.47709483E+01  1.99159373E+01 -2.07991331E-02  1.08191475E+01
  42   42   13     V    23  --   5.46103151E+01  1.97791094E+01  7.65694608E-01  1.08233566E+01
  43   43   14     V    23  --   5.44575179E+01  2.33565129E+01  4.19526360E+00  1.08199630E+01
  44   44   13     V    23  --   5.46103151E+01  1.97791094E+01  7.65694608E-01  1.08233566E+01
  45   45   13     V    23  --   5.46103151E+01  1.97791094E+01  7.65694608E-01  1.08233566E+01
  46   46   12     V    23  --   5.47709483E+01  1.99159373E+01 -2.07991331E-02  1.08191475E+01
  47   47   13     V    23  --   5.46103151E+01  1.97791094E+01  7.65694608E-01  1.08233566E+01
  48   48   14     V    23  --   5.44575179E+01  2.33565129E+01  4.19526360E+00  1.08199630E+01
  49   49   14     V    23  --   5.44575179E+01  2.33565129E+01  4.19526360E+00  1.08199630E+01
  50   50   14     V    23  --   5.44575179E+01  2.33565129E+01  4.19526360E+00  1.08199630E+01
  51   51   12     V    23  --   5.47709483E+01  1.99159373E+01 -2.07991331E-02  1.08191475E+01
  52   52   12     V    23  --   5.47709483E+01  1.99159373E+01 -2.07991331E-02  1.08191475E+01
  53   53   15     Rb   37  --   1.62376520E+02  3.47223730E+01 -1.71595629E+00  8.11739513E+00
  54   54   15     Rb   37  --   1.62376520E+02  3.47223730E+01 -1.71595629E+00  8.11739513E+00
  55   55   15     Rb   37  --   1.62376520E+02  3.47223730E+01 -1.71595629E+00  8.11739513E+00
  56   56   15     Rb   37  --   1.62376520E+02  3.47223730E+01 -1.71595629E+00  8.11739513E+00
  57   57   16     Ag   47  --   1.20116829E+02  4.45685784E+01 -2.30371030E-02  1.81764304E+01
  58   58   16     Ag   47  --   1.20116829E+02  4.45685784E+01 -2.30371030E-02  1.81764304E+01
  59   59   16     Ag   47  --   1.20116829E+02  4.45685784E+01 -2.30371031E-02  1.81764304E+01
  60   60   16     Ag   47  --   1.20116829E+02  4.45685784E+01 -2.30371030E-02  1.81764304E+01
------------------------------------------------------------------------------------------------
  Sum                            6.33000049E+03  9.68709157E+02  1.08084965E-11  5.20000000E+02
```

critic2 took 6.5 s, reading the grids included, with 16 threads (AMD EPYC).

Then they were found with those settings in the hybrid HSE06.

```
       N       E                     dE             d eps       ncg     rms          rms(c)
DAV:   1    -0.561142622296E+03   -0.56114E+03   -0.10321E+01  3344   0.298E+01    0.905E+00
DAV:   2    -0.560560909595E+03    0.58171E+00   -0.13630E+00  3456   0.113E+01    0.645E+00
DAV:   3    -0.560648022582E+03   -0.87113E-01   -0.85271E-01  3584   0.683E+00    0.654E+00
DAV:   4    -0.560622469718E+03    0.25553E-01   -0.13446E-01  3328   0.261E+00    0.520E+00
DAV:   5    -0.560620427107E+03    0.20426E-02   -0.94577E-02  3248   0.177E+00    0.420E+00
DAV:   6    -0.560623545640E+03   -0.31185E-02   -0.18543E-02  2608   0.882E-01    0.336E+00
DAV:   7    -0.560622127264E+03    0.14184E-02   -0.58333E-03  1632   0.721E-01    0.276E+00
DAV:   8    -0.560622506271E+03   -0.37901E-03   -0.37519E-03  1520   0.410E-01    0.223E+00
DAV:   9    -0.560622441071E+03    0.65199E-04   -0.23231E-03  1488   0.378E-01    0.181E+00
DAV:  10    -0.560622526569E+03   -0.85498E-04   -0.19515E-03  1392   0.245E-01    0.143E+00
DAV:  11    -0.560622590911E+03   -0.64342E-04   -0.10706E-03  1344   0.258E-01    0.115E+00
DAV:  12    -0.560622640459E+03   -0.49548E-04   -0.74986E-04  1344   0.195E-01    0.903E-01
DAV:  13    -0.560622667421E+03   -0.26962E-04   -0.38317E-04  1200   0.198E-01    0.678E-01
DAV:  14    -0.560622696579E+03   -0.29158E-04   -0.31668E-04  1200   0.158E-01
   1 F= -.56062270E+03 E0= -.56062270E+03  d E =-.535185E-22
```

```
* Integrated atomic properties
# Integrable properties 1 to 4
# Id   cp   ncp   Name  Z   mult     Volume            Pop             Lap          electrons
  1    1    1      O    8   --   1.20526638E+02  8.93465559E+00 -6.99637955E-01  6.97299138E+00
  2    2    2      O    8   --   1.16121690E+02  8.96566351E+00  1.56471716E+00  6.95783015E+00
  3    3    3      O    8   --   1.29019075E+02  9.13728827E+00  1.52343220E+00  6.97150896E+00
  4    4    2      O    8   --   1.16121638E+02  8.96566031E+00  1.56469302E+00  6.95782741E+00
  5    5    4      O    8   --   1.09216603E+02  9.09565305E+00 -1.79174517E+00  7.14487376E+00
  6    6    5      O    8   --   1.10814876E+02  9.08469913E+00 -1.64522829E-01  7.14634969E+00
  7    7    4      O    8   --   1.09216593E+02  9.09565272E+00 -1.79172211E+00  7.14487339E+00
  8    8    6      O    8   --   1.12740189E+02  9.10783352E+00 -4.87350787E+00  7.15575884E+00
  9    9    7      O    8   --   1.10005382E+02  8.96934590E+00  1.07060902E+00  6.98021524E+00
  10   10   8      O    8   --   1.00266904E+02  8.93885447E+00 -1.25453150E+00  6.97225353E+00
  11   11   7      O    8   --   1.10005301E+02  8.96934423E+00  1.07060257E+00  6.98021143E+00
  12   12   9      O    8   --   1.04624708E+02  8.96414733E+00  2.24098060E+00  6.98015157E+00
  13   13   2      O    8   --   1.16121700E+02  8.96566292E+00  1.56470822E+00  6.95782919E+00
  14   14   1      O    8   --   1.20526651E+02  8.93465422E+00 -6.99642524E-01  6.97298983E+00
  15   15   2      O    8   --   1.16121651E+02  8.96566042E+00  1.56468435E+00  6.95782713E+00
  16   16   3      O    8   --   1.29019090E+02  9.13728849E+00  1.52343246E+00  6.97150966E+00
  17   17   5      O    8   --   1.10814859E+02  9.08469984E+00 -1.64487322E-01  7.14634937E+00
  18   18   4      O    8   --   1.09216605E+02  9.09565324E+00 -1.79174665E+00  7.14487444E+00
  19   19   6      O    8   --   1.12740177E+02  9.10783447E+00 -4.87351284E+00  7.15575849E+00
  20   20   4      O    8   --   1.09216598E+02  9.09565263E+00 -1.79173350E+00  7.14487179E+00
  21   21   8      O    8   --   1.00266847E+02  8.93885221E+00 -1.25455844E+00  6.97225106E+00
  22   22   7      O    8   --   1.10005449E+02  8.96934679E+00  1.07061393E+00  6.98021612E+00
  23   23   9      O    8   --   1.04624665E+02  8.96414482E+00  2.24095579E+00  6.98014929E+00
  24   24   7      O    8   --   1.10005291E+02  8.96934381E+00  1.07059193E+00  6.98021194E+00
  25   25   3      O    8   --   1.29019041E+02  9.13728777E+00  1.52352869E+00  6.97150771E+00
  26   26   3      O    8   --   1.29018953E+02  9.13728615E+00  1.52350293E+00  6.97150613E+00
  27   27   1      O    8   --   1.20526609E+02  8.93465517E+00 -6.99696704E-01  6.97298992E+00
  28   28   1      O    8   --   1.20526543E+02  8.93465343E+00 -6.99687126E-01  6.97298892E+00
  29   29   6      O    8   --   1.12740166E+02  9.10783474E+00 -4.87353588E+00  7.15575784E+00
  30   30   6      O    8   --   1.12740112E+02  9.10783449E+00 -4.87355443E+00  7.15575657E+00
  31   31   5      O    8   --   1.10814866E+02  9.08469986E+00 -1.64439979E-01  7.14634965E+00
  32   32   5      O    8   --   1.10814900E+02  9.08470061E+00 -1.64479898E-01  7.14635137E+00
  33   33   9      O    8   --   1.04624773E+02  8.96414926E+00  2.24105753E+00  6.98015347E+00
  34   34   9      O    8   --   1.04624726E+02  8.96414845E+00  2.24106701E+00  6.98015156E+00
  35   35   8      O    8   --   1.00266717E+02  8.93884907E+00 -1.25462146E+00  6.97224594E+00
  36   36   8      O    8   --   1.00266771E+02  8.93884830E+00 -1.25459295E+00  6.97224666E+00
  37   37   10     K    19  --   1.26532883E+02  1.99402436E+01 -1.52266012E+00  8.12148452E+00
  38   38   11     K    19  --   1.22612014E+02  1.76625778E+01 -1.39711192E+00  8.13104800E+00
  39   39   11     K    19  --   1.22611991E+02  1.76625775E+01 -1.39709215E+00  8.13104734E+00
  40   40   10     K    19  --   1.26532847E+02  1.99402440E+01 -1.52269199E+00  8.12148436E+00
  41   41   12     V    23  --   5.43393771E+01  1.98541553E+01  6.07489475E-02  1.07578513E+01
  42   42   13     V    23  --   5.41734720E+01  1.97170280E+01  8.50396778E-01  1.07610768E+01
  43   43   14     V    23  --   5.40389826E+01  2.32964314E+01  4.70246765E+00  1.07596464E+01
  44   44   13     V    23  --   5.41735356E+01  1.97170268E+01  8.50389938E-01  1.07610806E+01
  45   45   13     V    23  --   5.41734884E+01  1.97170299E+01  8.50389677E-01  1.07610781E+01
  46   46   12     V    23  --   5.43393697E+01  1.98541550E+01  6.07457272E-02  1.07578512E+01
  47   47   13     V    23  --   5.41735304E+01  1.97170276E+01  8.50384231E-01  1.07610805E+01
  48   48   14     V    23  --   5.40389322E+01  2.32964282E+01  4.70244518E+00  1.07596429E+01
  49   49   14     V    23  --   5.40389617E+01  2.32964300E+01  4.70242548E+00  1.07596429E+01
  50   50   14     V    23  --   5.40389899E+01  2.32964311E+01  4.70243260E+00  1.07596447E+01
  51   51   12     V    23  --   5.43393715E+01  1.98541538E+01  6.07433679E-02  1.07578528E+01
  52   52   12     V    23  --   5.43393867E+01  1.98541555E+01  6.07424768E-02  1.07578538E+01
  53   53   15     Rb   37  --   1.62266667E+02  3.47197142E+01 -1.79051779E+00  8.11478225E+00
  54   54   15     Rb   37  --   1.62266654E+02  3.47197353E+01 -1.79045063E+00  8.11478299E+00
  55   55   15     Rb   37  --   1.62266619E+02  3.47196763E+01 -1.79044925E+00  8.11478248E+00
  56   56   15     Rb   37  --   1.62266674E+02  3.47197515E+01 -1.79048786E+00  8.11478245E+00
  57   57   16     Ag   47  --   1.19773306E+02  4.45907331E+01  2.09772782E-02  1.81984534E+01
  58   58   16     Ag   47  --   1.19773347E+02  4.45907323E+01  2.09829734E-02  1.81984520E+01
  59   59   16     Ag   47  --   1.19773313E+02  4.45907321E+01  2.09803778E-02  1.81984537E+01
  60   60   16     Ag   47  --   1.19773424E+02  4.45907355E+01  2.09887482E-02  1.81984545E+01
------------------------------------------------------------------------------------------------
  Sum                            6.33000049E+03  9.68710445E+02  3.52495810E-14  5.20000000E+02
```

The error bar is the root of the sum of the squares of the two changes in each element's mean. It covers the settings and the choice between these two functionals, and not the choice of how to divide space.

| Element | First run (e) | Lighter settings (e) | HSE06 (e) | ± |
| --- | --- | --- | --- | --- |
| Rb | +0.882 | +0.883 | +0.885 | 0.003 |
| K | +0.870 | +0.871 | +0.874 | 0.003 |
| V | +2.195 | +2.179 | +2.240 | 0.063 |
| Ag | +0.822 | +0.824 | +0.802 | 0.022 |
| O | -1.018 | -1.013 | -1.031 | 0.019 |

Hirshfeld's rule divides space otherwise. It shares the density at each point among the atoms in proportion to their free, neutral densities, and usually gives smaller charges. Here it was applied to the smooth valence density of the first run.

```
* Integrated atomic properties
# Integrable properties 1 to 4
# Id   cp   ncp   Name  Z   mult     Volume            Pop             Lap          electrons
  1    1    1      O    8   --   6.94268515E+01  8.30551742E+00 -1.74901753E+00  6.29574841E+00
  2    2    2      O    8   --   6.93564021E+01  8.28052818E+00 -1.71355290E+00  6.29733103E+00
  3    3    3      O    8   --   7.52337431E+01  8.29069657E+00 -1.71739646E+00  6.31379108E+00
  4    4    2      O    8   --   6.93564021E+01  8.28052818E+00 -1.71355290E+00  6.29733103E+00
  5    5    4      O    8   --   6.20569285E+01  8.28596608E+00 -2.14723731E+00  6.30931394E+00
  6    6    5      O    8   --   6.25992144E+01  8.29837862E+00 -2.14938280E+00  6.30749025E+00
  7    7    4      O    8   --   6.20569285E+01  8.28596608E+00 -2.14723731E+00  6.30931394E+00
  8    8    6      O    8   --   6.23910283E+01  8.29767793E+00 -2.18326971E+00  6.30584848E+00
  9    9    7      O    8   --   6.77286294E+01  8.33089962E+00 -1.70079787E+00  6.32554887E+00
  10   10   8      O    8   --   6.28253193E+01  8.28379663E+00 -1.73395505E+00  6.30315440E+00
  11   11   7      O    8   --   6.77286294E+01  8.33089962E+00 -1.70079787E+00  6.32554887E+00
  12   12   9      O    8   --   6.58494130E+01  8.30675762E+00 -1.71338320E+00  6.32207069E+00
  13   13   2      O    8   --   6.93564021E+01  8.28052818E+00 -1.71355290E+00  6.29733103E+00
  14   14   1      O    8   --   6.94268515E+01  8.30551742E+00 -1.74901753E+00  6.29574841E+00
  15   15   2      O    8   --   6.93564021E+01  8.28052818E+00 -1.71355290E+00  6.29733103E+00
  16   16   3      O    8   --   7.52337431E+01  8.29069657E+00 -1.71739646E+00  6.31379108E+00
  17   17   5      O    8   --   6.25992144E+01  8.29837862E+00 -2.14938280E+00  6.30749025E+00
  18   18   4      O    8   --   6.20569285E+01  8.28596608E+00 -2.14723731E+00  6.30931394E+00
  19   19   6      O    8   --   6.23910283E+01  8.29767793E+00 -2.18326971E+00  6.30584848E+00
  20   20   4      O    8   --   6.20569285E+01  8.28596608E+00 -2.14723731E+00  6.30931394E+00
  21   21   8      O    8   --   6.28253193E+01  8.28379663E+00 -1.73395505E+00  6.30315440E+00
  22   22   7      O    8   --   6.77286294E+01  8.33089962E+00 -1.70079787E+00  6.32554887E+00
  23   23   9      O    8   --   6.58494130E+01  8.30675762E+00 -1.71338320E+00  6.32207069E+00
  24   24   7      O    8   --   6.77286294E+01  8.33089962E+00 -1.70079787E+00  6.32554887E+00
  25   25   3      O    8   --   7.52337431E+01  8.29069657E+00 -1.71739646E+00  6.31379108E+00
  26   26   3      O    8   --   7.52337431E+01  8.29069657E+00 -1.71739646E+00  6.31379108E+00
  27   27   1      O    8   --   6.94268515E+01  8.30551742E+00 -1.74901753E+00  6.29574841E+00
  28   28   1      O    8   --   6.94268515E+01  8.30551742E+00 -1.74901753E+00  6.29574841E+00
  29   29   6      O    8   --   6.23910283E+01  8.29767793E+00 -2.18326971E+00  6.30584848E+00
  30   30   6      O    8   --   6.23910283E+01  8.29767793E+00 -2.18326971E+00  6.30584848E+00
  31   31   5      O    8   --   6.25992144E+01  8.29837862E+00 -2.14938280E+00  6.30749025E+00
  32   32   5      O    8   --   6.25992144E+01  8.29837862E+00 -2.14938280E+00  6.30749025E+00
  33   33   9      O    8   --   6.58494130E+01  8.30675762E+00 -1.71338320E+00  6.32207069E+00
  34   34   9      O    8   --   6.58494130E+01  8.30675762E+00 -1.71338320E+00  6.32207069E+00
  35   35   8      O    8   --   6.28253193E+01  8.28379663E+00 -1.73395505E+00  6.30315440E+00
  36   36   8      O    8   --   6.28253193E+01  8.28379663E+00 -1.73395505E+00  6.30315440E+00
  37   37   10     K    19  --   1.75145295E+02  2.17703027E+01  1.88261036E+00  8.68726205E+00
  38   38   11     K    19  --   1.73761924E+02  1.87588953E+01  1.96513924E+00  8.71145954E+00
  39   39   11     K    19  --   1.73761924E+02  1.87588953E+01  1.96513924E+00  8.71145954E+00
  40   40   10     K    19  --   1.75145295E+02  2.17703027E+01  1.88261036E+00  8.68726205E+00
  41   41   12     V    23  --   1.54936506E+02  2.19014960E+01  3.96863934E+00  1.24251062E+01
  42   42   13     V    23  --   1.50861748E+02  2.25545306E+01  3.99819238E+00  1.24348580E+01
  43   43   14     V    23  --   1.54356215E+02  2.18937313E+01  3.95792551E+00  1.24276911E+01
  44   44   13     V    23  --   1.50861748E+02  2.25545306E+01  3.99819238E+00  1.24348580E+01
  45   45   13     V    23  --   1.50861748E+02  2.25545306E+01  3.99819238E+00  1.24348580E+01
  46   46   12     V    23  --   1.54936506E+02  2.19014960E+01  3.96863934E+00  1.24251062E+01
  47   47   13     V    23  --   1.50861748E+02  2.25545306E+01  3.99819238E+00  1.24348580E+01
  48   48   14     V    23  --   1.54356215E+02  2.18937313E+01  3.95792551E+00  1.24276911E+01
  49   49   14     V    23  --   1.54356215E+02  2.18937313E+01  3.95792551E+00  1.24276911E+01
  50   50   14     V    23  --   1.54356215E+02  2.18937313E+01  3.95792551E+00  1.24276911E+01
  51   51   12     V    23  --   1.54936506E+02  2.19014960E+01  3.96863934E+00  1.24251062E+01
  52   52   12     V    23  --   1.54936506E+02  2.19014960E+01  3.96863934E+00  1.24251062E+01
  53   53   15     Rb   37  --   2.04862900E+02  3.54991618E+01  1.94507833E+00  8.65097212E+00
  54   54   15     Rb   37  --   2.04862900E+02  3.54991618E+01  1.94507833E+00  8.65097212E+00
  55   55   15     Rb   37  --   2.04862900E+02  3.54991618E+01  1.94507833E+00  8.65097212E+00
  56   56   15     Rb   37  --   2.04862900E+02  3.54991618E+01  1.94507833E+00  8.65097212E+00
  57   57   16     Ag   47  --   1.45561616E+02  4.49053114E+01  1.01428245E+00  1.85817141E+01
  58   58   16     Ag   47  --   1.45561616E+02  4.49053114E+01  1.01428245E+00  1.85817141E+01
  59   59   16     Ag   47  --   1.45561616E+02  4.49053114E+01  1.01428245E+00  1.85817141E+01
  60   60   16     Ag   47  --   1.45561616E+02  4.49053114E+01  1.01428245E+00  1.85817141E+01
------------------------------------------------------------------------------------------------
  Sum                            6.33000049E+03  9.66796195E+02  1.80407245E-10  5.19999998E+02
```

critic2 took 28.8 s, reading the grids included, with 16 threads (AMD EPYC).

| Element | Valence | Mean N | Hirshfeld charge (e) | Bader charge (e) |
| --- | --- | --- | --- | --- |
| Rb | 9 | 8.651 | +0.349 | +0.882 |
| K | 9 | 8.699 | +0.301 | +0.870 |
| V | 13 | 12.429 | +0.571 | +2.195 |
| Ag | 19 | 18.582 | +0.418 | +0.822 |
| O | 6 | 6.309 | -0.309 | -1.018 |

The nominal charges are oxidation states that were assumed with the composition, and not calculated, so they need not be this structure's. Against them the mean Bader charges are Rb +0.88 for +1 (88%), K +0.87 for +1 (87%), V +2.19 for +5 (44%), Ag +0.82 for +1 (82%) and O -1.02 for -2 (51%).

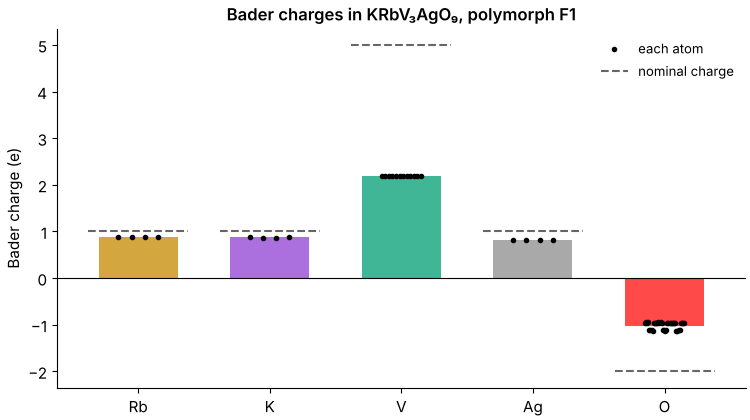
Ordering F1-1 (C2/c). The Bader charge of each atom (dots) and each element's mean (bars), with the assumed nominal charges (dashed).

Neighbours are pairs with no third atom in the sphere that they span, and within 1.2 times either atom's nearest distance, with each distance scaled by the two covalent radii. A contact with under a fifth of the density of the densest one between the same elements is left out, as is one whose line dips twice. Along each pair's straight line the density of all electrons was interpolated, and its least value found. That lies close to the bond critical point of an unbent bond. It is low where closed shells touch, and higher where electrons are shared. Its place divides the distance into two radii.

| Pair | Distance (Å) | In the cell | Least density (e/Å³) | First radius (Å) | Second radius (Å) |
| --- | --- | --- | --- | --- | --- |
| V3–O3 | 1.637 | 4 | 1.685 | 0.85 | 0.79 |
| V2–O2 | 1.643 | 4 | 1.647 | 0.85 | 0.79 |
| V1–O7 | 1.645 | 4 | 1.640 | 0.84 | 0.81 |
| V3–O9 | 1.645 | 4 | 1.637 | 0.84 | 0.81 |
| V1–O1 | 1.647 | 4 | 1.622 | 0.86 | 0.79 |
| V2–O8 | 1.654 | 4 | 1.600 | 0.84 | 0.81 |
| V1–O4 | 1.798 | 4 | 1.034 | 0.92 | 0.88 |
| V1–O6 | 1.798 | 4 | 1.034 | 0.92 | 0.88 |
| V3–O6 | 1.801 | 4 | 1.022 | 0.92 | 0.88 |
| V2–O5 | 1.802 | 4 | 1.025 | 0.92 | 0.88 |
| V3–O5 | 1.802 | 4 | 1.028 | 0.92 | 0.88 |
| V2–O4 | 1.803 | 4 | 1.024 | 0.92 | 0.88 |
| Ag–O1 | 2.311 | 4 | 0.349 | 1.22 | 1.09 |
| Ag–O8 | 2.328 | 4 | 0.341 | 1.23 | 1.09 |
| Ag–O2 | 2.388 | 4 | 0.295 | 1.27 | 1.12 |
| Ag–O9 | 2.410 | 4 | 0.284 | 1.28 | 1.13 |
| Rb–O9 | 2.828 | 4 | 0.117 | 1.50 | 1.33 |
| Rb–O8 | 2.843 | 4 | 0.112 | 1.51 | 1.34 |
| K2–O9 | 2.620 | 4 | 0.140 | 1.34 | 1.28 |
| K1–O7 | 2.638 | 4 | 0.134 | 1.35 | 1.29 |
| K2–O7 | 2.650 | 4 | 0.131 | 1.35 | 1.30 |
| K2–O3 | 2.672 | 4 | 0.122 | 1.36 | 1.31 |
| K1–O5 | 2.867 | 4 | 0.081 | 1.46 | 1.40 |
| K1–O6 | 2.888 | 4 | 0.081 | 1.47 | 1.42 |
| K1–O1 | 2.941 | 4 | 0.070 | 1.50 | 1.44 |
| Rb–Ag | 3.523 | 4 | 0.046 | 1.76 | 1.76 |
| K2–Rb | 3.581 | 4 | 0.026 | 1.72 | 1.86 |

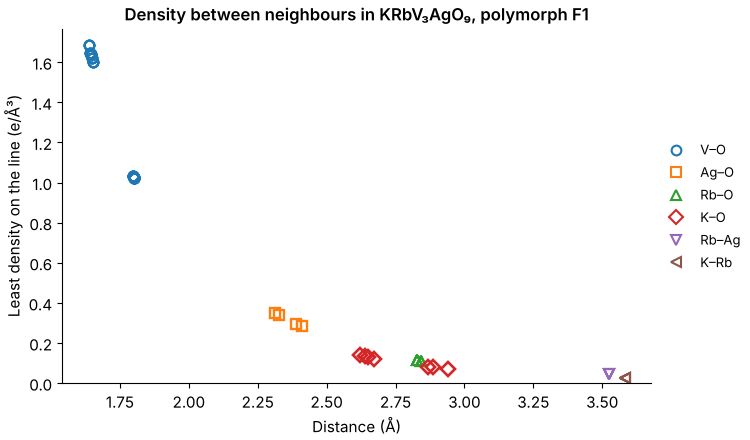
Ordering F1-1 (C2/c). The least electron density on the straight line between each pair of neighbours, against their distance.

This is the density in e/Å³ along the densest contact of each pair of elements, against the share of the way from the first atom to the second.

| Share | V–O, 1.64 Å | Ag–O, 2.31 Å | Rb–O, 2.83 Å | K–O, 2.62 Å | Rb–Ag, 3.52 Å | K–Rb, 3.58 Å |
| --- | --- | --- | --- | --- | --- | --- |
| 0.15 | 24.1 | 20.9 | 9.89 | 5.11 | 4.04 | 3.48 |
| 0.20 | 13 | 13.4 | 3.33 | 3.6 | 2 | 1.78 |
| 0.25 | 9.82 | 7.32 | 1.97 | 2.3 | 1.03 | 0.745 |
| 0.30 | 6.67 | 3.56 | 1.16 | 1.27 | 0.478 | 0.292 |
| 0.35 | 4.24 | 1.72 | 0.639 | 0.662 | 0.213 | 0.115 |
| 0.40 | 2.75 | 0.876 | 0.341 | 0.343 | 0.0993 | 0.0496 |
| 0.45 | 1.98 | 0.504 | 0.189 | 0.194 | 0.0557 | 0.0283 |
| 0.50 | 1.7 | 0.365 | 0.126 | 0.142 | 0.0462 | 0.0268 |
| 0.55 | 1.75 | 0.361 | 0.121 | 0.156 | 0.0581 | 0.0418 |
| 0.60 | 2.07 | 0.465 | 0.171 | 0.233 | 0.0979 | 0.0863 |
| 0.65 | 2.64 | 0.712 | 0.296 | 0.4 | 0.194 | 0.195 |
| 0.70 | 3.5 | 1.19 | 0.559 | 0.736 | 0.441 | 0.446 |
| 0.75 | 4.66 | 2.04 | 1.11 | 1.4 | 1.15 | 0.973 |
| 0.80 | 6.05 | 3.45 | 2.21 | 2.61 | 3.34 | 1.92 |
| 0.85 | 8.29 | 5.47 | 4.21 | 4.61 | 9.58 | 3.85 |

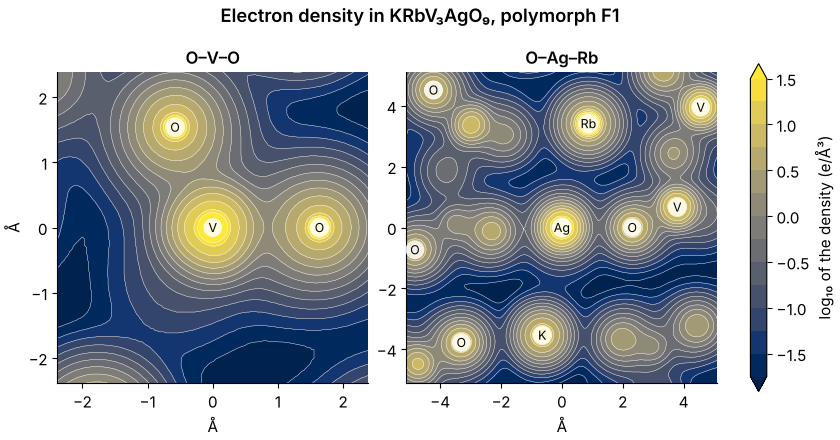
Ordering F1-1 (C2/c). The density of all electrons in planes through O–V–O and O–Ag–Rb, with contours a quarter of a decade apart. Atoms within 0.35 Å of a plane are labelled.

The electron localisation function, ELF, is near 1 where electrons pair, 0.5 in a uniform gas, and near 0 between closed shells. It was found from the smooth valence orbitals on a grid of 60×60×70 points, so it is only qualitative near a nucleus, and means nothing inside the cores. These are its values along the same lines.

| Share | V–O | Ag–O | Rb–O | K–O | Rb–Ag | K–Rb |
| --- | --- | --- | --- | --- | --- | --- |
| 0.25 | 0.71 | 0.62 | 0.89 | 0.87 | 0.89 | 0.83 |
| 0.30 | 0.69 | 0.55 | 0.88 | 0.85 | 0.81 | 0.67 |
| 0.35 | 0.60 | 0.43 | 0.82 | 0.75 | 0.57 | 0.30 |
| 0.40 | 0.45 | 0.27 | 0.60 | 0.44 | 0.16 | 0.05 |
| 0.45 | 0.34 | 0.14 | 0.21 | 0.12 | 0.03 | 0.01 |
| 0.50 | 0.33 | 0.09 | 0.05 | 0.04 | 0.02 | 0.01 |
| 0.55 | 0.47 | 0.13 | 0.05 | 0.07 | 0.04 | 0.05 |
| 0.60 | 0.66 | 0.35 | 0.21 | 0.30 | 0.10 | 0.24 |
| 0.65 | 0.77 | 0.66 | 0.56 | 0.63 | 0.18 | 0.63 |
| 0.70 | 0.78 | 0.81 | 0.78 | 0.79 | 0.27 | 0.81 |
| 0.75 | 0.74 | 0.85 | 0.85 | 0.84 | 0.41 | 0.88 |

| Pair | Mean ELF where the density is least |
| --- | --- |
| V–O | 0.32 |
| Ag–O | 0.10 |
| Rb–O | 0.04 |
| K–O | 0.03 |
| Rb–Ag | 0.02 |
| K–Rb | 0.01 |

Its maxima above 0.6 that lie over 0.45 Å from every nucleus mark bonding pairs, lone pairs, or the closed outer shell of an anion or a cation. One this close to a heavy atom can lie inside its core. In a void with almost no density the function is unreliable. Those over 0.5 Å beyond the nearest atom's covalent radius aren't listed. This is the highest beside each site.

| Nearest site | ELF | Fractional position | Distance (Å) | Next nearest | Its distance (Å) |
| --- | --- | --- | --- | --- | --- |
| Rb | 0.90 | 0.317 0.300 0.543 | 0.76 | O2 | 2.39 |
| K1 | 0.88 | 0.033 0.000 0.300 | 0.68 | O7 | 2.34 |
| K2 | 0.88 | 0.267 0.717 0.729 | 0.69 | O7 | 2.19 |
| O9 | 0.87 | 0.467 0.750 0.943 | 0.62 | V3 | 2.14 |
| O3 | 0.87 | 0.533 0.583 0.643 | 0.60 | V3 | 2.19 |
| O8 | 0.87 | 0.850 0.583 0.371 | 0.56 | V2 | 2.04 |
| O7 | 0.87 | 0.033 0.833 0.786 | 0.56 | V1 | 2.07 |
| O2 | 0.87 | 0.717 0.783 0.200 | 0.62 | V2 | 2.07 |
| O1 | 0.87 | 0.150 0.067 0.029 | 0.61 | V1 | 2.05 |
| O4 | 0.86 | 0.450 0.000 0.571 | 0.60 | V2 | 2.07 |
| O5 | 0.86 | 0.100 0.667 0.229 | 0.59 | V2 | 2.05 |
| O6 | 0.86 | 0.317 0.800 0.414 | 0.60 | V1 | 1.98 |
| V3 | 0.83 | 0.267 0.633 0.371 | 0.47 | O3 | 1.57 |
| V2 | 0.83 | 0.617 0.950 0.700 | 0.50 | O5 | 1.60 |
| V1 | 0.83 | 0.950 0.283 0.029 | 0.50 | O6 | 1.61 |
| Ag | 0.62 | 0.700 0.917 0.100 | 0.54 | O2 | 1.85 |

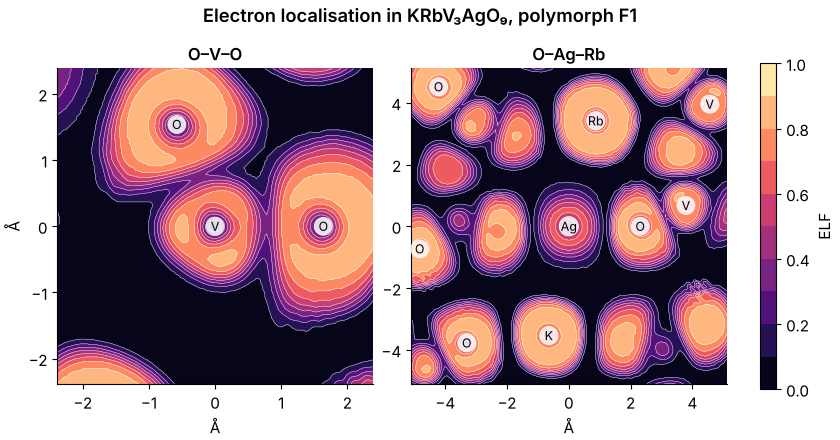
Ordering F1-1 (C2/c). The electron localisation function of the valence electrons in planes through O–V–O and O–Ag–Rb. Atoms within 0.35 Å of a plane are labelled, and values inside their cores mean nothing. Any specks or ragged edges where the density is low are numerical noise.

VASP averages an electron's electrostatic energy in the smooth density over a small sphere round each nucleus. Between atoms of one element, a lower energy tends to bind the core electrons more tightly. It isn't a core level, which also feels exchange and correlation, and the true shape of the atom's own shells inside its sphere. So calculated core levels can split by more or less. These are VASP's values in eV, with the atoms in order of atomic number.

```
 average (electrostatic) potential at core
       1-121.2765       2-121.2386       3-121.1152       4-121.2386       5-121.7846
       6-121.7682       7-121.7846       8-121.8097       9-121.2323      10-121.3533
      11-121.2323      12-121.2339      13-121.2386      14-121.2765      15-121.2386
      16-121.1152      17-121.7682      18-121.7846      19-121.8097      20-121.7846
      21-121.3533      22-121.2323      23-121.2339      24-121.2323      25-121.1152
      26-121.1152      27-121.2765      28-121.2765      29-121.8097      30-121.8097
      31-121.7682      32-121.7682      33-121.2339      34-121.2339      35-121.3533
      36-121.3533      37 -82.3052      38 -82.0826      39 -82.0826      40 -82.3052
      41-104.9935      42-104.9501      43-104.9491      44-104.9501      45-104.9501
      46-104.9935      47-104.9501      48-104.9491      49-104.9491      50-104.9491
      51-104.9935      52-104.9935      53 -57.1090      54 -57.1090      55 -57.1090
      56 -57.1090      57 -94.7090      58 -94.7090      59 -94.7090      60 -94.7090
```

| Site | Energy at the core (eV) | Below the element's mean (eV) | Madelung potential of the Bader charges (V) | Of the nominal charges (V) |
| --- | --- | --- | --- | --- |
| K1 | -82.305 | +0.11 | -8.30 | -10.79 |
| K2 | -82.083 | -0.11 | -8.72 | -15.08 |
| Rb | -57.109 | 0.00 | -7.75 | -10.40 |
| V1 | -104.993 | +0.03 | -24.58 | -51.40 |
| V2 | -104.950 | -0.01 | -24.51 | -51.66 |
| V3 | -104.949 | -0.02 | -24.57 | -51.75 |
| Ag | -94.709 | 0.00 | -10.26 | -18.45 |
| O1 | -121.276 | -0.15 | +11.94 | +25.80 |
| O2 | -121.239 | -0.18 | +11.77 | +25.52 |
| O3 | -121.115 | -0.31 | +12.04 | +25.72 |
| O4 | -121.785 | +0.36 | +15.70 | +33.73 |
| O5 | -121.768 | +0.34 | +15.69 | +33.69 |
| O6 | -121.810 | +0.39 | +15.93 | +33.94 |
| O7 | -121.232 | -0.19 | +12.20 | +24.73 |
| O8 | -121.353 | -0.07 | +11.89 | +23.67 |
| O9 | -121.234 | -0.19 | +12.10 | +23.92 |

The Madelung potentials are Ewald sums over point charges at the other nuclei. A higher one binds electrons more tightly, but it leaves out the atom's own charge and the shapes of its neighbours, so it need not follow small shifts. Their energy, E = ½ Σ qV, is -10.23 eV per atom with the Bader charges and -43.91 with the nominal ones.

### Ordering F1-3 (P1)

The cell has 60 atoms, and these vectors in Å, which fix the axes x, y and z and all fractional coordinates: a₁ = (10.0220, 0.0073, 0.0006); a₂ = (4.6956, 8.8688, -0.0013); a₃ = (3.0286, 1.8075, 10.5502). The density is that of r²SCAN+rVV10 in VASP at 600 eV, on a 2×2×2 mesh of k-points, and is tabulated on a grid of 144×144×160 points.

```
       N       E                     dE             d eps       ncg     rms          rms(c)
DAV:   1    -0.709303803933E+03   -0.70930E+03   -0.13466E+01  9080   0.214E+01    0.651E+01
DAV:   2    -0.709439563629E+03   -0.13576E+00   -0.32944E+00  9728   0.215E+01    0.406E+01
DAV:   3    -0.715769858622E+03   -0.63303E+01   -0.15937E+01  9452   0.535E+01    0.208E+01
DAV:   4    -0.708852755063E+03    0.69171E+01   -0.60256E+00  9592   0.312E+01    0.368E+00
DAV:   5    -0.708933906497E+03   -0.81151E-01   -0.21654E+00  9928   0.711E+00    0.229E+00
DAV:   6    -0.708958024084E+03   -0.24118E-01   -0.30722E-01 10112   0.328E+00    0.131E+00
DAV:   7    -0.708961403677E+03   -0.33796E-02   -0.64251E-02 10072   0.190E+00    0.113E+00
DAV:   8    -0.708961839857E+03   -0.43618E-03   -0.22219E-02 10096   0.105E+00    0.563E-01
DAV:   9    -0.708961478331E+03    0.36153E-03   -0.74222E-03 10112   0.668E-01    0.264E-01
DAV:  10    -0.708961646120E+03   -0.16779E-03   -0.29352E-03  9960   0.395E-01    0.219E-01
DAV:  11    -0.708961694853E+03   -0.48733E-04   -0.12569E-03  9848   0.255E-01    0.108E-01
DAV:  12    -0.708961721456E+03   -0.26603E-04   -0.62767E-04  9128   0.168E-01    0.452E-02
DAV:  13    -0.708961743495E+03   -0.22038E-04   -0.30094E-04  6880   0.111E-01    0.326E-02
DAV:  14    -0.708961757482E+03   -0.13987E-04   -0.16998E-04  6368   0.829E-02
   1 F= -.70896176E+03 E0= -.70896176E+03  d E =-.160609E-14
```

This is critic2's table, with the atoms in order of atomic number. Volumes are in bohr³, each of 0.14818 Å³. The last column has the valence electrons in each basin, and the columns cp, ncp and mult, which label the sites, aren't used. Nor are Pop and Lap, the sums of the whole density and its Laplacian, which the cusps spoil.

```
* Integrated atomic properties
# Integrable properties 1 to 4
# Id   cp   ncp   Name  Z   mult     Volume            Pop             Lap          electrons
  1    1    1      O    8   --   1.18280270E+02  8.94024729E+00 -2.18575238E-01  6.95382182E+00
  2    2    2      O    8   --   1.18614435E+02  8.92509627E+00  1.77761116E-01  6.95952418E+00
  3    3    3      O    8   --   1.15314356E+02  8.93521098E+00 -3.26799229E-01  6.95040338E+00
  4    4    4      O    8   --   1.29929528E+02  9.02576714E+00 -6.65131867E+00  6.95946971E+00
  5    5    5      O    8   --   1.10912686E+02  9.23381118E+00 -4.37586563E+00  7.12441478E+00
  6    6    6      O    8   --   1.08892722E+02  9.16026588E+00  7.62122163E-01  7.12331063E+00
  7    7    7      O    8   --   1.11653948E+02  9.24248665E+00 -1.01139778E+00  7.13519570E+00
  8    8    8      O    8   --   1.10522257E+02  9.12709602E+00 -3.78824594E-01  7.11940683E+00
  9    9    9      O    8   --   1.01684824E+02  8.94992836E+00 -5.70161521E-01  6.96269829E+00
  10   10   10     O    8   --   1.07559213E+02  8.94887092E+00 -1.73423097E+00  6.97033680E+00
  11   11   11     O    8   --   1.06866582E+02  8.97068109E+00 -3.52246709E-01  6.97076997E+00
  12   12   12     O    8   --   1.06850773E+02  9.01039557E+00 -4.27499502E+00  6.96745625E+00
  13   13   13     O    8   --   1.27537607E+02  8.96043318E+00  9.03624124E-01  6.95924108E+00
  14   14   14     O    8   --   1.31043245E+02  8.95075208E+00  1.02541662E+00  6.96199418E+00
  15   15   15     O    8   --   1.21700992E+02  8.92982734E+00  1.87167215E+00  6.96365858E+00
  16   16   16     O    8   --   1.21792368E+02  8.99914428E+00  5.39910968E-01  6.96708826E+00
  17   17   17     O    8   --   1.14556410E+02  9.13779529E+00 -1.34925715E+00  7.13223513E+00
  18   18   18     O    8   --   1.13976080E+02  9.19727212E+00  3.22704590E+00  7.13507136E+00
  19   19   19     O    8   --   1.10335625E+02  9.10604095E+00 -3.13196825E-01  7.12088410E+00
  20   20   20     O    8   --   1.09647523E+02  9.21637857E+00 -1.99119048E+00  7.12316863E+00
  21   21   21     O    8   --   1.03457127E+02  8.96760949E+00 -9.70747507E-01  6.97146207E+00
  22   22   22     O    8   --   1.04457824E+02  8.96592809E+00 -3.57350540E-01  6.97293156E+00
  23   23   23     O    8   --   9.82376282E+01  8.94088786E+00 -1.14896230E+00  6.96120425E+00
  24   24   24     O    8   --   1.00360802E+02  9.02726386E+00 -1.56979217E+00  6.96363471E+00
  25   25   25     O    8   --   1.19225679E+02  8.96263014E+00 -7.66882478E-01  6.96050845E+00
  26   26   26     O    8   --   1.17670778E+02  8.92710985E+00  9.79418497E-01  6.94926201E+00
  27   27   27     O    8   --   1.28086653E+02  9.00341069E+00 -2.16384818E-01  6.95665588E+00
  28   28   28     O    8   --   1.14982517E+02  9.12067945E+00 -3.02041132E-01  6.94874137E+00
  29   29   29     O    8   --   1.08145545E+02  9.11694680E+00 -6.21655141E+00  7.12151642E+00
  30   30   30     O    8   --   1.09376806E+02  9.29141961E+00 -3.56832493E+00  7.12346197E+00
  31   31   31     O    8   --   1.10070906E+02  9.09549187E+00 -1.12319954E+01  7.12345191E+00
  32   32   32     O    8   --   1.13137420E+02  9.12964209E+00  6.06159817E+00  7.13503393E+00
  33   33   33     O    8   --   1.08913214E+02  8.93315058E+00 -7.81433850E-01  6.97164861E+00
  34   34   34     O    8   --   1.01577127E+02  8.92771043E+00 -3.15715215E-01  6.96402537E+00
  35   35   35     O    8   --   1.07994728E+02  8.92940646E+00 -1.83833465E+00  6.96891811E+00
  36   36   36     O    8   --   1.05259601E+02  8.95013282E+00  8.19455948E-01  6.97027915E+00
  37   37   37     K    19  --   1.30303732E+02  1.77610210E+01 -2.70300388E+00  8.11862828E+00
  38   38   38     K    19  --   1.25666894E+02  1.76189563E+01  2.25812229E+00  8.12665965E+00
  39   39   39     K    19  --   1.19822864E+02  2.33102193E+01  4.28436431E+00  8.13643383E+00
  40   40   40     K    19  --   1.22446744E+02  1.83405820E+01  1.17844335E+00  8.13555042E+00
  41   41   41     V    23  --   5.44466183E+01  1.99348988E+01 -1.19452937E-01  1.08066416E+01
  42   42   42     V    23  --   5.41816726E+01  1.98820213E+01  7.13003418E-01  1.08052152E+01
  43   43   43     V    23  --   5.40291449E+01  1.99906221E+01  5.62617113E-01  1.08082535E+01
  44   44   44     V    23  --   5.43461095E+01  2.02808046E+01  6.48242570E-01  1.08052572E+01
  45   45   45     V    23  --   5.41246979E+01  2.06224426E+01  2.83548357E+00  1.08044523E+01
  46   46   46     V    23  --   5.41883780E+01  2.02144525E+01 -4.42709770E-02  1.08034351E+01
  47   47   47     V    23  --   5.45499351E+01  2.03909192E+01 -3.45178512E-01  1.08053427E+01
  48   48   48     V    23  --   5.42975418E+01  2.02114186E+01  1.23603328E+00  1.08030133E+01
  49   49   49     V    23  --   5.42877663E+01  2.03737157E+01  2.23485527E+00  1.08035392E+01
  50   50   50     V    23  --   5.43464179E+01  2.03030822E+01  1.18916534E+00  1.08072299E+01
  51   51   51     V    23  --   5.40244763E+01  2.03714326E+01  1.31162647E+00  1.08028029E+01
  52   52   52     V    23  --   5.40300983E+01  2.07507937E+01  2.37967327E+00  1.08067909E+01
  53   53   53     Rb   37  --   1.63272881E+02  4.29968681E+01  1.22912308E+01  8.11734020E+00
  54   54   54     Rb   37  --   1.59795003E+02  3.71423955E+01  7.54727913E+00  8.12416605E+00
  55   55   55     Rb   37  --   1.62335924E+02  3.45680452E+01 -9.52530770E-01  8.11820236E+00
  56   56   56     Rb   37  --   1.62159270E+02  3.77161639E+01  1.23035331E+00  8.11916604E+00
  57   57   57     Ag   47  --   1.22208246E+02  4.45416262E+01 -1.11899735E-01  1.81878145E+01
  58   58   58     Ag   47  --   1.19921951E+02  4.47457867E+01 -4.20403277E-02  1.81807325E+01
  59   59   59     Ag   47  --   1.19302125E+02  4.51996571E+01 -6.02727357E-01  1.81749114E+01
  60   60   60     Ag   47  --   1.19059814E+02  4.46645073E+01 -5.14838404E-01  1.81755417E+01
------------------------------------------------------------------------------------------------
  Sum                            6.32577410E+03  9.77189354E+02  9.26358990E-12  5.20000006E+02
```

critic2 took 17.1 s, reading the grids included, with 16 threads (AMD EPYC).

The basins hold 520.000 of the cell's 520 valence electrons, and fill 937.38 of its 937.38 Å³. An atom's charge is the valence count that the calculation gives it, less the electrons N in its basin. Its radius is that of a sphere of the basin's volume.

| Site | Atoms | Fractional position | Valence | N | Charge (e) | Volume (Å³) | Radius (Å) |
| --- | --- | --- | --- | --- | --- | --- | --- |
| K1 | 1 | 0.056 0.943 0.747 | 9 | 8.119 | +0.881 | 19.31 | 1.66 |
| K2 | 1 | 0.611 0.726 0.584 | 9 | 8.127 | +0.873 | 18.62 | 1.64 |
| K3 | 1 | 0.326 0.007 0.087 | 9 | 8.136 | +0.864 | 17.76 | 1.62 |
| K4 | 1 | 0.008 0.326 0.583 | 9 | 8.136 | +0.864 | 18.14 | 1.63 |
| Rb1 | 1 | 0.952 0.064 0.250 | 9 | 8.117 | +0.883 | 24.19 | 1.79 |
| Rb2 | 1 | 0.717 0.610 0.082 | 9 | 8.124 | +0.876 | 23.68 | 1.78 |
| Rb3 | 1 | 0.268 0.378 0.915 | 9 | 8.118 | +0.882 | 24.06 | 1.79 |
| Rb4 | 1 | 0.387 0.278 0.420 | 9 | 8.119 | +0.881 | 24.03 | 1.79 |
| V1 | 1 | 0.060 0.735 0.060 | 13 | 10.807 | +2.193 | 8.07 | 1.24 |
| V2 | 1 | 0.928 0.622 0.760 | 13 | 10.805 | +2.195 | 8.03 | 1.24 |
| V3 | 1 | 0.273 0.600 0.602 | 13 | 10.808 | +2.192 | 8.01 | 1.24 |
| V4 | 1 | 0.051 0.412 0.238 | 13 | 10.805 | +2.195 | 8.05 | 1.24 |
| V5 | 1 | 0.408 0.051 0.736 | 13 | 10.805 | +2.195 | 8.02 | 1.24 |
| V6 | 1 | 0.281 0.924 0.436 | 13 | 10.803 | +2.197 | 8.03 | 1.24 |
| V7 | 1 | 0.619 0.933 0.269 | 13 | 10.805 | +2.195 | 8.08 | 1.25 |
| V8 | 1 | 0.399 0.715 0.895 | 13 | 10.803 | +2.197 | 8.05 | 1.24 |
| V9 | 1 | 0.710 0.405 0.407 | 13 | 10.803 | +2.197 | 8.04 | 1.24 |
| V10 | 1 | 0.600 0.273 0.100 | 13 | 10.807 | +2.193 | 8.05 | 1.24 |
| V11 | 1 | 0.929 0.276 0.926 | 13 | 10.803 | +2.197 | 8.01 | 1.24 |
| V12 | 1 | 0.736 0.058 0.569 | 13 | 10.807 | +2.193 | 8.01 | 1.24 |
| Ag1 | 1 | 0.640 0.342 0.753 | 19 | 18.188 | +0.812 | 18.11 | 1.63 |
| Ag2 | 1 | 0.341 0.642 0.249 | 19 | 18.181 | +0.819 | 17.77 | 1.62 |
| Ag3 | 1 | 0.694 0.988 0.917 | 19 | 18.175 | +0.825 | 17.68 | 1.62 |
| Ag4 | 1 | 0.991 0.698 0.412 | 19 | 18.175 | +0.825 | 17.64 | 1.61 |
| O1 | 1 | 0.917 0.887 0.004 | 6 | 6.954 | -0.954 | 17.53 | 1.61 |
| O2 | 1 | 0.787 0.769 0.822 | 6 | 6.960 | -0.960 | 17.58 | 1.61 |
| O3 | 1 | 0.415 0.443 0.654 | 6 | 6.950 | -0.950 | 17.09 | 1.60 |
| O4 | 1 | 0.194 0.259 0.188 | 6 | 6.960 | -0.960 | 19.25 | 1.66 |
| O5 | 1 | 0.021 0.568 0.106 | 6 | 7.124 | -1.124 | 16.44 | 1.58 |
| O6 | 1 | 0.107 0.638 0.725 | 6 | 7.123 | -1.123 | 16.14 | 1.57 |
| O7 | 1 | 0.952 0.451 0.876 | 6 | 7.135 | -1.135 | 16.55 | 1.58 |
| O8 | 1 | 0.223 0.694 0.934 | 6 | 7.119 | -1.119 | 16.38 | 1.58 |
| O9 | 1 | 0.100 0.766 0.182 | 6 | 6.963 | -0.963 | 15.07 | 1.53 |
| O10 | 1 | 0.892 0.607 0.630 | 6 | 6.970 | -0.970 | 15.94 | 1.56 |
| O11 | 1 | 0.894 0.228 0.812 | 6 | 6.971 | -0.971 | 15.84 | 1.56 |
| O12 | 1 | 0.429 0.738 0.025 | 6 | 6.968 | -0.968 | 15.83 | 1.56 |
| O13 | 1 | 0.259 0.202 0.688 | 6 | 6.959 | -0.959 | 18.90 | 1.65 |
| O14 | 1 | 0.134 0.072 0.488 | 6 | 6.962 | -0.962 | 19.42 | 1.67 |
| O15 | 1 | 0.768 0.792 0.329 | 6 | 6.964 | -0.964 | 18.03 | 1.63 |
| O16 | 1 | 0.544 0.568 0.837 | 6 | 6.967 | -0.967 | 18.05 | 1.63 |
| O17 | 1 | 0.372 0.883 0.776 | 6 | 7.132 | -1.132 | 16.98 | 1.59 |
| O18 | 1 | 0.451 0.958 0.389 | 6 | 7.135 | -1.135 | 16.89 | 1.59 |
| O19 | 1 | 0.314 0.764 0.565 | 6 | 7.121 | -1.121 | 16.35 | 1.57 |
| O20 | 1 | 0.569 0.021 0.608 | 6 | 7.123 | -1.123 | 16.25 | 1.57 |
| O21 | 1 | 0.452 0.080 0.856 | 6 | 6.971 | -0.971 | 15.33 | 1.54 |
| O22 | 1 | 0.246 0.882 0.318 | 6 | 6.973 | -0.973 | 15.48 | 1.55 |
| O23 | 1 | 0.231 0.578 0.476 | 6 | 6.961 | -0.961 | 14.56 | 1.51 |
| O24 | 1 | 0.765 0.096 0.693 | 6 | 6.964 | -0.964 | 14.87 | 1.53 |
| O25 | 1 | 0.561 0.540 0.345 | 6 | 6.960 | -0.960 | 17.67 | 1.62 |
| O26 | 1 | 0.451 0.420 0.154 | 6 | 6.949 | -0.949 | 17.44 | 1.61 |
| O27 | 1 | 0.082 0.140 0.980 | 6 | 6.957 | -0.957 | 18.98 | 1.65 |
| O28 | 1 | 0.889 0.916 0.512 | 6 | 6.949 | -0.949 | 17.04 | 1.60 |
| O29 | 1 | 0.699 0.224 0.446 | 6 | 7.122 | -1.122 | 16.03 | 1.56 |
| O30 | 1 | 0.770 0.305 0.056 | 6 | 7.123 | -1.123 | 16.21 | 1.57 |
| O31 | 1 | 0.636 0.111 0.228 | 6 | 7.123 | -1.123 | 16.31 | 1.57 |
| O32 | 1 | 0.879 0.381 0.288 | 6 | 7.135 | -1.135 | 16.77 | 1.59 |
| O33 | 1 | 0.725 0.446 0.535 | 6 | 6.972 | -0.972 | 16.14 | 1.57 |
| O34 | 1 | 0.568 0.234 0.978 | 6 | 6.964 | -0.964 | 15.05 | 1.53 |
| O35 | 1 | 0.600 0.897 0.140 | 6 | 6.969 | -0.969 | 16.00 | 1.56 |
| O36 | 1 | 0.092 0.452 0.353 | 6 | 6.970 | -0.970 | 15.60 | 1.55 |

For an error bar the charges were found again in r²SCAN with lighter settings: 500 eV, a 1×1×1 mesh, a grid of 120×120×144 points and no rVV10.

```
* Integrated atomic properties
# Integrable properties 1 to 4
# Id   cp   ncp   Name  Z   mult     Volume            Pop             Lap          electrons
  1    1    1      O    8   --   1.18076028E+02  8.89610820E+00 -4.74450853E-02  6.94958971E+00
  2    2    2      O    8   --   1.18530559E+02  8.90045495E+00 -1.87158137E+00  6.95544484E+00
  3    3    3      O    8   --   1.15186508E+02  9.01022084E+00  3.11314891E+00  6.94600100E+00
  4    4    4      O    8   --   1.29789422E+02  9.03810556E+00  6.97143510E-02  6.95501126E+00
  5    5    5      O    8   --   1.10738056E+02  9.07446878E+00 -1.23009965E+01  7.11900639E+00
  6    6    6      O    8   --   1.08740905E+02  9.05506154E+00  5.34779851E-02  7.11806082E+00
  7    7    7      O    8   --   1.11323714E+02  9.13872746E+00 -9.64412155E-02  7.12958515E+00
  8    8    8      O    8   --   1.10385274E+02  9.06634201E+00 -2.07361429E+00  7.11394124E+00
  9    9    9      O    8   --   1.01641457E+02  9.12181782E+00 -5.76446609E+00  6.95842732E+00
  10   10   10     O    8   --   1.07525838E+02  8.99217379E+00  9.92812632E-02  6.96562168E+00
  11   11   11     O    8   --   1.06769031E+02  8.92391186E+00  3.26946650E-01  6.96613814E+00
  12   12   12     O    8   --   1.06807223E+02  8.89033779E+00  1.01975873E+00  6.96255530E+00
  13   13   13     O    8   --   1.27419132E+02  8.98490940E+00 -4.01419673E-01  6.95478949E+00
  14   14   14     O    8   --   1.30837753E+02  9.00174874E+00 -4.06858153E-01  6.95728873E+00
  15   15   15     O    8   --   1.21621059E+02  8.98415055E+00  1.94334994E-01  6.95980325E+00
  16   16   16     O    8   --   1.21721678E+02  8.92332979E+00  4.02385782E-01  6.96321457E+00
  17   17   17     O    8   --   1.14318289E+02  9.08666593E+00 -1.57994244E+01  7.12690263E+00
  18   18   18     O    8   --   1.13695520E+02  9.37905731E+00  2.86699552E-02  7.12960536E+00
  19   19   19     O    8   --   1.10213846E+02  9.06195021E+00 -1.80181463E+00  7.11589531E+00
  20   20   20     O    8   --   1.09478682E+02  9.05114748E+00 -1.89695875E+00  7.11797714E+00
  21   21   21     O    8   --   1.03323550E+02  8.92853198E+00  3.28311086E+00  6.96690128E+00
  22   22   22     O    8   --   1.04346218E+02  8.92585634E+00  4.94430677E-01  6.96827740E+00
  23   23   23     O    8   --   9.81998737E+01  8.92507758E+00 -9.23778479E-02  6.95704788E+00
  24   24   24     O    8   --   1.00318155E+02  8.92853638E+00 -9.55845610E-01  6.95932055E+00
  25   25   25     O    8   --   1.19164438E+02  8.93575065E+00 -4.31664659E+00  6.95644778E+00
  26   26   26     O    8   --   1.17525285E+02  8.90364129E+00  5.61519927E+00  6.94506679E+00
  27   27   27     O    8   --   1.27962427E+02  9.01242918E+00  3.02462182E-01  6.95226088E+00
  28   28   28     O    8   --   1.14827113E+02  8.92919553E+00  7.14753706E-01  6.94436870E+00
  29   29   29     O    8   --   1.07960516E+02  9.25082000E+00  1.04228595E+00  7.11591670E+00
  30   30   30     O    8   --   1.09190839E+02  9.09245190E+00 -6.02291380E+00  7.11806863E+00
  31   31   31     O    8   --   1.09948052E+02  9.07089059E+00 -6.55621248E+00  7.11801756E+00
  32   32   32     O    8   --   1.12818584E+02  9.06444395E+00 -1.08770380E+00  7.12943190E+00
  33   33   33     O    8   --   1.08876816E+02  8.95189242E+00  1.31266156E+00  6.96683365E+00
  34   34   34     O    8   --   1.01523577E+02  9.12402050E+00 -1.99805059E-01  6.95979465E+00
  35   35   35     O    8   --   1.07980056E+02  9.01122929E+00 -1.27683917E+00  6.96416688E+00
  36   36   36     O    8   --   1.05181104E+02  9.05403015E+00  2.19279154E+00  6.96586639E+00
  37   37   37     K    19  --   1.30404620E+02  1.76899281E+01 -6.73963982E+00  8.11732860E+00
  38   38   38     K    19  --   1.25682447E+02  1.83591593E+01  1.00539978E-02  8.12562442E+00
  39   39   39     K    19  --   1.19930554E+02  1.78378906E+01  2.53930032E+00  8.13668942E+00
  40   40   40     K    19  --   1.22528363E+02  2.27196656E+01 -1.09216565E-01  8.13551743E+00
  41   41   41     V    23  --   5.48249394E+01  2.09939501E+01  2.33263618E+00  1.08219355E+01
  42   42   42     V    23  --   5.45496102E+01  1.97320203E+01  9.13883569E-01  1.08206331E+01
  43   43   43     V    23  --   5.43611482E+01  2.00176133E+01  1.20657254E+00  1.08232495E+01
  44   44   44     V    23  --   5.46071137E+01  1.98919742E+01  2.39066555E-01  1.08204014E+01
  45   45   45     V    23  --   5.43813144E+01  2.65348355E+01  1.09230687E+01  1.08194774E+01
  46   46   46     V    23  --   5.44806196E+01  2.00629205E+01  5.50567871E-01  1.08186881E+01
  47   47   47     V    23  --   5.49584990E+01  2.12065384E+01  2.06363959E+00  1.08208677E+01
  48   48   48     V    23  --   5.47079075E+01  2.15631828E+01  4.33324384E+00  1.08185466E+01
  49   49   49     V    23  --   5.46751825E+01  1.96992350E+01 -3.38538152E-01  1.08191366E+01
  50   50   50     V    23  --   5.46985120E+01  2.02000521E+01  1.36940203E+00  1.08224520E+01
  51   51   51     V    23  --   5.42738599E+01  1.97469049E+01  3.87533187E-02  1.08179047E+01
  52   52   52     V    23  --   5.43713750E+01  2.11376108E+01  3.05299638E+00  1.08219007E+01
  53   53   53     Rb   37  --   1.63344839E+02  3.61509663E+01  3.86582419E+00  8.11631617E+00
  54   54   54     Rb   37  --   1.59850919E+02  3.90278466E+01  1.37412079E+01  8.12359581E+00
  55   55   55     Rb   37  --   1.62341024E+02  3.50039898E+01 -7.80734343E-01  8.11688100E+00
  56   56   56     Rb   37  --   1.62196114E+02  3.44688561E+01  2.52036925E+00  8.11812195E+00
  57   57   57     Ag   47  --   1.22253184E+02  4.46112883E+01  7.77390402E-01  1.81863545E+01
  58   58   58     Ag   47  --   1.19947224E+02  6.67966582E+01  1.69722643E+00  1.81790559E+01
  59   59   59     Ag   47  --   1.19361802E+02  4.50059451E+01 -2.08924529E+00  1.81731702E+01
  60   60   60     Ag   47  --   1.19076355E+02  4.54654943E+01  5.86121247E-01  1.81735036E+01
------------------------------------------------------------------------------------------------
  Sum                            6.32577410E+03  9.98614014E+02  1.04527498E-12  5.19999999E+02
```

critic2 took 5.1 s, reading the grids included, with 16 threads (AMD EPYC).

Then they were found with those settings in the hybrid HSE06.

```
       N       E                     dE             d eps       ncg     rms          rms(c)
DAV:   1    -0.561286586645E+03   -0.56129E+03   -0.10253E+01  1104   0.297E+01    0.886E+00
DAV:   2    -0.560733890700E+03    0.55270E+00   -0.13428E+00  1152   0.111E+01    0.633E+00
DAV:   3    -0.560813981154E+03   -0.80090E-01   -0.83126E-01  1184   0.678E+00    0.642E+00
DAV:   4    -0.560790692378E+03    0.23289E-01   -0.13124E-01  1104   0.254E+00    0.512E+00
DAV:   5    -0.560788061591E+03    0.26308E-02   -0.92411E-02  1088   0.173E+00    0.414E+00
DAV:   6    -0.560791294653E+03   -0.32331E-02   -0.18133E-02   848   0.847E-01    0.332E+00
DAV:   7    -0.560789918188E+03    0.13765E-02   -0.61646E-03   560   0.720E-01    0.271E+00
DAV:   8    -0.560790269187E+03   -0.35100E-03   -0.33364E-03   496   0.396E-01    0.219E+00
DAV:   9    -0.560790203913E+03    0.65274E-04   -0.21323E-03   496   0.357E-01    0.177E+00
DAV:  10    -0.560790277414E+03   -0.73500E-04   -0.18056E-03   496   0.239E-01    0.140E+00
DAV:  11    -0.560790335111E+03   -0.57698E-04   -0.99261E-04   496   0.249E-01    0.112E+00
DAV:  12    -0.560790380624E+03   -0.45513E-04   -0.69535E-04   448   0.188E-01    0.884E-01
DAV:  13    -0.560790405953E+03   -0.25328E-04   -0.35674E-04   400   0.192E-01    0.663E-01
DAV:  14    -0.560790433469E+03   -0.27516E-04   -0.29375E-04   400   0.153E-01
   1 F= -.56079043E+03 E0= -.56079043E+03  d E =-.101637E-20
```

```
* Integrated atomic properties
# Integrable properties 1 to 4
# Id   cp   ncp   Name  Z   mult     Volume            Pop             Lap          electrons
  1    1    1      O    8   --   1.18220345E+02  8.90822670E+00 -6.70693383E-02  6.96196156E+00
  2    2    2      O    8   --   1.18711347E+02  8.91332379E+00 -1.73582976E+00  6.96850510E+00
  3    3    3      O    8   --   1.15350189E+02  9.02315738E+00  2.82144275E+00  6.95929425E+00
  4    4    4      O    8   --   1.29955689E+02  9.05314907E+00  9.00491611E-02  6.97017210E+00
  5    5    5      O    8   --   1.11019452E+02  9.10251068E+00 -1.24317238E+01  7.14693359E+00
  6    6    6      O    8   --   1.08971809E+02  9.08300829E+00 -3.68957266E-02  7.14590614E+00
  7    7    7      O    8   --   1.11560935E+02  9.16706885E+00 -2.32399146E-01  7.15784484E+00
  8    8    8      O    8   --   1.10610794E+02  9.09434834E+00 -2.59105764E+00  7.14184927E+00
  9    9    9      O    8   --   1.01824212E+02  9.13468526E+00 -5.76705580E+00  6.97152461E+00
  10   10   10     O    8   --   1.07681068E+02  9.00622393E+00  2.00507370E-01  6.97991798E+00
  11   11   11     O    8   --   1.06931862E+02  8.93861994E+00  1.59813370E-01  6.98081373E+00
  12   12   12     O    8   --   1.06959463E+02  8.90490477E+00  8.61883474E-01  6.97719752E+00
  13   13   13     O    8   --   1.27557374E+02  8.99996623E+00 -2.80172564E-01  6.97004312E+00
  14   14   14     O    8   --   1.30988731E+02  9.01671442E+00 -3.44269299E-01  6.97243048E+00
  15   15   15     O    8   --   1.21809477E+02  8.99656029E+00  3.38931366E-01  6.97248856E+00
  16   16   16     O    8   --   1.21922750E+02  8.93651530E+00  3.02747317E-01  6.97653045E+00
  17   17   17     O    8   --   1.14519257E+02  9.11475233E+00 -1.58932031E+01  7.15484431E+00
  18   18   18     O    8   --   1.13908022E+02  9.40700246E+00 -2.57251557E-01  7.15757159E+00
  19   19   19     O    8   --   1.10453497E+02  9.08975226E+00 -1.98100310E+00  7.14355919E+00
  20   20   20     O    8   --   1.09740111E+02  9.07921676E+00 -1.81706819E+00  7.14582694E+00
  21   21   21     O    8   --   1.03492360E+02  8.94259994E+00  3.15885116E+00  6.98096849E+00
  22   22   22     O    8   --   1.04515840E+02  8.94020818E+00  1.02974463E-02  6.98255886E+00
  23   23   23     O    8   --   9.83848509E+01  8.93799116E+00 -2.04368401E-01  6.97017307E+00
  24   24   24     O    8   --   1.00500407E+02  8.94173513E+00 -1.09004838E+00  6.97252490E+00
  25   25   25     O    8   --   1.19357871E+02  8.94868667E+00 -4.43601587E+00  6.96958865E+00
  26   26   26     O    8   --   1.17696134E+02  8.91613580E+00  5.56880601E+00  6.95787739E+00
  27   27   27     O    8   --   1.28132129E+02  9.02773560E+00  3.41125763E-01  6.96769376E+00
  28   28   28     O    8   --   1.14967287E+02  8.94177783E+00  5.75609784E-01  6.95711989E+00
  29   29   29     O    8   --   1.08196653E+02  9.27890893E+00  1.00242929E+00  7.14390210E+00
  30   30   30     O    8   --   1.09458482E+02  9.12049139E+00 -5.80486692E+00  7.14594447E+00
  31   31   31     O    8   --   1.10191179E+02  9.09891567E+00 -6.88725058E+00  7.14589268E+00
  32   32   32     O    8   --   1.13045609E+02  9.09271949E+00 -1.19799536E+00  7.15750580E+00
  33   33   33     O    8   --   1.09031491E+02  8.96622026E+00  1.17707373E+00  6.98133711E+00
  34   34   34     O    8   --   1.01715075E+02  9.13707075E+00 -3.04975552E-01  6.97302179E+00
  35   35   35     O    8   --   1.08129265E+02  9.02530691E+00 -6.97972147E-01  6.97844748E+00
  36   36   36     O    8   --   1.05342734E+02  9.06801376E+00  1.60768398E+00  6.97985097E+00
  37   37   37     K    19  --   1.30428781E+02  1.76872337E+01 -6.80905821E+00  8.11488616E+00
  38   38   38     K    19  --   1.25654075E+02  1.83563106E+01  1.46502993E-01  8.12307371E+00
  39   39   39     K    19  --   1.19928461E+02  1.78343789E+01  2.56522639E+00  8.13372541E+00
  40   40   40     K    19  --   1.22527616E+02  2.27166958E+01  9.45152268E-02  8.13269116E+00
  41   41   41     V    23  --   5.43958388E+01  2.09327459E+01  2.56797290E+00  1.07600877E+01
  42   42   42     V    23  --   5.41325038E+01  1.96716858E+01  9.07994866E-01  1.07598963E+01
  43   43   43     V    23  --   5.39408448E+01  1.99566199E+01  1.28924514E+00  1.07616178E+01
  44   44   44     V    23  --   5.41937909E+01  1.98316755E+01  3.39983852E-01  1.07602939E+01
  45   45   45     V    23  --   5.39661824E+01  2.64753074E+01  1.14975321E+01  1.07592984E+01
  46   46   46     V    23  --   5.40675457E+01  2.00028438E+01  6.04650081E-01  1.07587389E+01
  47   47   47     V    23  --   5.45322482E+01  2.11463263E+01  2.36774732E+00  1.07602714E+01
  48   48   48     V    23  --   5.42842799E+01  2.15028758E+01  4.82141341E+00  1.07579776E+01
  49   49   49     V    23  --   5.42550058E+01  1.96386347E+01 -3.73852098E-01  1.07582931E+01
  50   50   50     V    23  --   5.42731900E+01  2.01387873E+01  1.48920070E+00  1.07606440E+01
  51   51   51     V    23  --   5.38738314E+01  1.96868461E+01  1.16051774E-01  1.07579856E+01
  52   52   52     V    23  --   5.39496346E+01  2.10761573E+01  3.11915535E+00  1.07600936E+01
  53   53   53     Rb   37  --   1.63245842E+02  3.61483969E+01  4.03503015E+00  8.11374221E+00
  54   54   54     Rb   37  --   1.59764665E+02  3.90251692E+01  1.30324250E+01  8.12097609E+00
  55   55   55     Rb   37  --   1.62230202E+02  3.50014868E+01 -6.21227072E-01  8.11435243E+00
  56   56   56     Rb   37  --   1.62082262E+02  3.44664459E+01  2.69790068E+00  8.11561010E+00
  57   57   57     Ag   47  --   1.21823015E+02  4.46301247E+01  7.28117838E-01  1.82050940E+01
  58   58   58     Ag   47  --   1.19579833E+02  6.68168652E+01  2.32394301E+00  1.81990752E+01
  59   59   59     Ag   47  --   1.19036383E+02  4.50288452E+01 -1.89553853E+00  1.81958795E+01
  60   60   60     Ag   47  --   1.18754322E+02  4.54881670E+01  7.96307392E-01  1.81960719E+01
------------------------------------------------------------------------------------------------
  Sum                            6.32577410E+03  9.98614850E+02 -4.43811654E-12  5.19999999E+02
```

The error bar is the root of the sum of the squares of the two changes in each element's mean. It covers the settings and the choice between these two functionals, and not the choice of how to divide space.

| Element | First run (e) | Lighter settings (e) | HSE06 (e) | ± |
| --- | --- | --- | --- | --- |
| Rb | +0.880 | +0.881 | +0.884 | 0.003 |
| K | +0.871 | +0.871 | +0.874 | 0.003 |
| V | +2.195 | +2.180 | +2.240 | 0.063 |
| Ag | +0.820 | +0.822 | +0.801 | 0.021 |
| O | -1.017 | -1.013 | -1.031 | 0.019 |

Hirshfeld's rule divides space otherwise. It shares the density at each point among the atoms in proportion to their free, neutral densities, and usually gives smaller charges. Here it was applied to the smooth valence density of the first run.

```
* Integrated atomic properties
# Integrable properties 1 to 4
# Id   cp   ncp   Name  Z   mult     Volume            Pop             Lap          electrons
  1    1    1      O    8   --   6.95878102E+01  8.28172203E+00 -1.71827504E+00  6.29731445E+00
  2    2    2      O    8   --   6.92536940E+01  8.26024738E+00 -1.74118574E+00  6.29667674E+00
  3    3    3      O    8   --   6.93509922E+01  8.28120326E+00 -1.72207824E+00  6.29836648E+00
  4    4    4      O    8   --   7.52660600E+01  8.37765179E+00 -1.72200837E+00  6.31337158E+00
  5    5    5      O    8   --   6.25926324E+01  8.41656995E+00 -2.17067586E+00  6.31008874E+00
  6    6    6      O    8   --   6.19990917E+01  8.34173007E+00 -2.16049801E+00  6.30777706E+00
  7    7    7      O    8   --   6.21320289E+01  8.41203713E+00 -2.20871003E+00  6.30772889E+00
  8    8    8      O    8   --   6.24932872E+01  8.31063508E+00 -2.14675140E+00  6.30595504E+00
  9    9    9      O    8   --   6.35251216E+01  8.28900747E+00 -1.73527310E+00  6.30370073E+00
  10   10   10     O    8   --   6.67858804E+01  8.30131596E+00 -1.70070246E+00  6.32480804E+00
  11   11   11     O    8   --   6.68452210E+01  8.32054198E+00 -1.70341918E+00  6.32265425E+00
  12   12   12     O    8   --   6.66145797E+01  8.36612454E+00 -1.71284686E+00  6.32506038E+00
  13   13   13     O    8   --   7.46212062E+01  8.31146575E+00 -1.72165334E+00  6.31230952E+00
  14   14   14     O    8   --   7.55320194E+01  8.30022209E+00 -1.71512161E+00  6.31353928E+00
  15   15   15     O    8   --   6.99938346E+01  8.26200258E+00 -1.73407974E+00  6.29784912E+00
  16   16   16     O    8   --   7.02563172E+01  8.33003540E+00 -1.75032287E+00  6.30000619E+00
  17   17   17     O    8   --   6.29845591E+01  8.30533755E+00 -2.18698822E+00  6.30285107E+00
  18   18   18     O    8   --   6.27448729E+01  8.36472750E+00 -2.19616992E+00  6.30554777E+00
  19   19   19     O    8   --   6.25282034E+01  8.28608061E+00 -2.15151830E+00  6.30397371E+00
  20   20   20     O    8   --   6.23465566E+01  8.39777476E+00 -2.16888044E+00  6.30756150E+00
  21   21   21     O    8   --   6.52424114E+01  8.31452994E+00 -1.71970172E+00  6.32031153E+00
  22   22   22     O    8   --   6.56461660E+01  8.31262928E+00 -1.72316010E+00  6.32155963E+00
  23   23   23     O    8   --   6.21628997E+01  8.28037379E+00 -1.73327624E+00  6.30259996E+00
  24   24   24     O    8   --   6.29804123E+01  8.36451527E+00 -1.73310710E+00  6.30290048E+00
  25   25   25     O    8   --   6.94560820E+01  8.29837281E+00 -1.74347494E+00  6.29823534E+00
  26   26   26     O    8   --   6.97130834E+01  8.27335327E+00 -1.71335532E+00  6.29747228E+00
  27   27   27     O    8   --   7.45729649E+01  8.35629458E+00 -1.72097807E+00  6.31156608E+00
  28   28   28     O    8   --   6.87963889E+01  8.46524163E+00 -1.74556624E+00  6.29528223E+00
  29   29   29     O    8   --   6.17440920E+01  8.30171100E+00 -2.14760998E+00  6.30922019E+00
  30   30   30     O    8   --   6.20961958E+01  8.47563782E+00 -2.17501834E+00  6.31060666E+00
  31   31   31     O    8   --   6.22577563E+01  8.27875602E+00 -2.14496906E+00  6.30964398E+00
  32   32   32     O    8   --   6.24740977E+01  8.29918390E+00 -2.18717968E+00  6.30753818E+00
  33   33   33     O    8   --   6.72477167E+01  8.28395520E+00 -1.69755856E+00  6.32446360E+00
  34   34   34     O    8   --   6.34468318E+01  8.26579058E+00 -1.72954746E+00  6.30402503E+00
  35   35   35     O    8   --   6.68478768E+01  8.28388564E+00 -1.70194830E+00  6.32526507E+00
  36   36   36     O    8   --   6.59504698E+01  8.29902450E+00 -1.71112413E+00  6.32109030E+00
  37   37   37     K    19  --   1.76906653E+02  1.83152800E+01  1.87118351E+00  8.67169968E+00
  38   38   38     K    19  --   1.73831055E+02  1.81825186E+01  1.89715997E+00  8.68911511E+00
  39   39   39     K    19  --   1.71271264E+02  2.38963740E+01  1.95199367E+00  8.71945532E+00
  40   40   40     K    19  --   1.73754584E+02  1.89164484E+01  1.95616714E+00  8.70952607E+00
  41   41   41     V    23  --   1.52736938E+02  2.15659672E+01  4.01708927E+00  1.24304234E+01
  42   42   42     V    23  --   1.53299329E+02  2.15142144E+01  3.98460741E+00  1.24299396E+01
  43   43   43     V    23  --   1.49120557E+02  2.16259150E+01  4.02390397E+00  1.24361278E+01
  44   44   44     V    23  --   1.55653455E+02  2.19105673E+01  3.95423413E+00  1.24273315E+01
  45   45   45     V    23  --   1.53394900E+02  2.22517651E+01  3.97158599E+00  1.24264184E+01
  46   46   46     V    23  --   1.54876332E+02  2.18415684E+01  3.96073277E+00  1.24234855E+01
  47   47   47     V    23  --   1.55749735E+02  2.20187113E+01  3.94600197E+00  1.24258086E+01
  48   48   48     V    23  --   1.54830019E+02  2.18403430E+01  3.97869355E+00  1.24248595E+01
  49   49   49     V    23  --   1.54285077E+02  2.20062825E+01  3.96281079E+00  1.24285584E+01
  50   50   50     V    23  --   1.52220609E+02  2.19377623E+01  4.00569116E+00  1.24342199E+01
  51   51   51     V    23  --   1.54462909E+02  2.20039347E+01  3.98489567E+00  1.24277077E+01
  52   52   52     V    23  --   1.49762818E+02  2.23864283E+01  4.04559379E+00  1.24349525E+01
  53   53   53     Rb   37  --   2.06054558E+02  4.35251025E+01  1.94989774E+00  8.64792960E+00
  54   54   54     Rb   37  --   2.03885813E+02  3.76821114E+01  1.98456309E+00  8.66609005E+00
  55   55   55     Rb   37  --   2.05015696E+02  3.50977874E+01  1.94955875E+00  8.65039477E+00
  56   56   56     Rb   37  --   2.04443621E+02  3.82459414E+01  1.94766157E+00  8.65141946E+00
  57   57   57     Ag   47  --   1.46995189E+02  4.49308610E+01  9.81543604E-01  1.85779907E+01
  58   58   58     Ag   47  --   1.45365634E+02  4.51478227E+01  1.01958588E+00  1.85835201E+01
  59   59   59     Ag   47  --   1.44969877E+02  4.56055355E+01  1.02531753E+00  1.85817606E+01
  60   60   60     Ag   47  --   1.44798067E+02  4.50704235E+01  1.02426106E+00  1.85823507E+01
------------------------------------------------------------------------------------------------
  Sum                            6.32577410E+03  9.77189354E+02  3.33582273E-10  5.20000006E+02
```

critic2 took 40.1 s, reading the grids included, with 16 threads (AMD EPYC).

| Element | Valence | Mean N | Hirshfeld charge (e) | Bader charge (e) |
| --- | --- | --- | --- | --- |
| Rb | 9 | 8.654 | +0.346 | +0.880 |
| K | 9 | 8.697 | +0.303 | +0.871 |
| V | 13 | 12.429 | +0.571 | +2.195 |
| Ag | 19 | 18.581 | +0.419 | +0.820 |
| O | 6 | 6.309 | -0.309 | -1.017 |

The nominal charges are oxidation states that were assumed with the composition, and not calculated, so they need not be this structure's. Against them the mean Bader charges are Rb +0.88 for +1 (88%), K +0.87 for +1 (87%), V +2.19 for +5 (44%), Ag +0.82 for +1 (82%) and O -1.02 for -2 (51%).

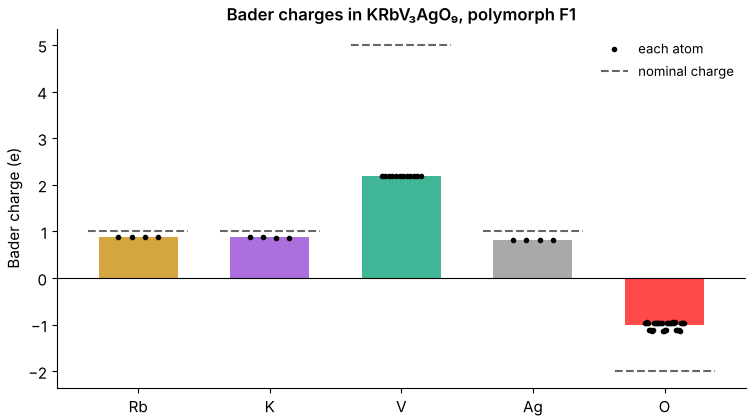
Ordering F1-3 (P1). The Bader charge of each atom (dots) and each element's mean (bars), with the assumed nominal charges (dashed).

Neighbours are pairs with no third atom in the sphere that they span, and within 1.2 times either atom's nearest distance, with each distance scaled by the two covalent radii. A contact with under a fifth of the density of the densest one between the same elements is left out, as is one whose line dips twice. Along each pair's straight line the density of all electrons was interpolated, and its least value found. That lies close to the bond critical point of an unbent bond. It is low where closed shells touch, and higher where electrons are shared. Its place divides the distance into two radii.

| Pair | Distance (Å) | In the cell | Least density (e/Å³) | First radius (Å) | Second radius (Å) |
| --- | --- | --- | --- | --- | --- |
| V11–O27 | 1.634 | 1 | 1.696 | 0.85 | 0.78 |
| V4–O4 | 1.635 | 1 | 1.690 | 0.85 | 0.78 |
| V5–O13 | 1.636 | 1 | 1.687 | 0.85 | 0.79 |
| V6–O14 | 1.636 | 1 | 1.686 | 0.85 | 0.79 |
| V12–O28 | 1.642 | 1 | 1.650 | 0.85 | 0.79 |
| V3–O3 | 1.643 | 1 | 1.646 | 0.85 | 0.79 |
| V7–O35 | 1.643 | 1 | 1.649 | 0.85 | 0.79 |
| V8–O12 | 1.643 | 1 | 1.647 | 0.85 | 0.79 |
| V10–O26 | 1.643 | 1 | 1.643 | 0.85 | 0.79 |
| V1–O1 | 1.645 | 1 | 1.635 | 0.86 | 0.79 |
| V2–O2 | 1.645 | 1 | 1.636 | 0.86 | 0.79 |
| V2–O10 | 1.645 | 1 | 1.641 | 0.86 | 0.79 |
| V4–O36 | 1.646 | 1 | 1.638 | 0.86 | 0.79 |
| V9–O25 | 1.646 | 1 | 1.628 | 0.86 | 0.79 |
| V9–O33 | 1.646 | 1 | 1.634 | 0.86 | 0.79 |
| V5–O21 | 1.647 | 1 | 1.630 | 0.86 | 0.79 |
| V6–O22 | 1.647 | 1 | 1.627 | 0.84 | 0.81 |
| V7–O15 | 1.647 | 1 | 1.623 | 0.86 | 0.79 |
| V11–O11 | 1.647 | 1 | 1.635 | 0.84 | 0.81 |
| V8–O16 | 1.650 | 1 | 1.613 | 0.84 | 0.81 |
| V3–O23 | 1.653 | 1 | 1.601 | 0.84 | 0.81 |
| V1–O9 | 1.654 | 1 | 1.600 | 0.84 | 0.81 |
| V10–O34 | 1.654 | 1 | 1.599 | 0.84 | 0.81 |
| V12–O24 | 1.654 | 1 | 1.599 | 0.84 | 0.81 |
| V9–O29 | 1.796 | 1 | 1.039 | 0.92 | 0.88 |
| V8–O8 | 1.797 | 1 | 1.039 | 0.92 | 0.88 |
| V7–O31 | 1.798 | 1 | 1.035 | 0.92 | 0.88 |
| V10–O30 | 1.798 | 1 | 1.034 | 0.92 | 0.88 |
| V2–O7 | 1.799 | 1 | 1.028 | 0.92 | 0.88 |
| V2–O6 | 1.800 | 1 | 1.030 | 0.92 | 0.88 |
| V6–O19 | 1.800 | 1 | 1.037 | 0.92 | 0.88 |
| V9–O32 | 1.800 | 1 | 1.028 | 0.92 | 0.88 |
| V11–O30 | 1.800 | 1 | 1.031 | 0.92 | 0.88 |
| V12–O29 | 1.800 | 1 | 1.029 | 0.92 | 0.88 |
| V8–O17 | 1.801 | 1 | 1.030 | 0.92 | 0.88 |
| V1–O5 | 1.802 | 1 | 1.025 | 0.92 | 0.88 |
| V1–O8 | 1.802 | 1 | 1.030 | 0.92 | 0.88 |
| V3–O19 | 1.802 | 1 | 1.026 | 0.92 | 0.88 |
| V3–O6 | 1.802 | 1 | 1.026 | 0.92 | 0.88 |
| V4–O32 | 1.802 | 1 | 1.018 | 0.90 | 0.90 |
| V7–O18 | 1.802 | 1 | 1.026 | 0.92 | 0.88 |
| V11–O7 | 1.802 | 1 | 1.018 | 0.90 | 0.90 |
| V12–O20 | 1.802 | 1 | 1.024 | 0.90 | 0.90 |
| V4–O5 | 1.803 | 1 | 1.026 | 0.92 | 0.88 |
| V5–O20 | 1.803 | 1 | 1.027 | 0.92 | 0.88 |
| V6–O18 | 1.803 | 1 | 1.018 | 0.90 | 0.90 |
| V5–O17 | 1.804 | 1 | 1.016 | 0.90 | 0.90 |
| V10–O31 | 1.804 | 1 | 1.021 | 0.90 | 0.90 |
| Ag4–O15 | 2.331 | 1 | 0.334 | 1.24 | 1.10 |
| Ag3–O1 | 2.341 | 1 | 0.327 | 1.24 | 1.10 |
| Ag1–O16 | 2.351 | 1 | 0.320 | 1.25 | 1.10 |
| Ag4–O23 | 2.351 | 1 | 0.324 | 1.25 | 1.10 |
| Ag2–O9 | 2.364 | 1 | 0.315 | 1.25 | 1.11 |
| Ag2–O25 | 2.368 | 1 | 0.307 | 1.26 | 1.11 |
| Ag3–O2 | 2.372 | 1 | 0.305 | 1.26 | 1.11 |
| Ag3–O21 | 2.373 | 1 | 0.308 | 1.26 | 1.12 |
| Ag2–O26 | 2.374 | 1 | 0.304 | 1.26 | 1.12 |
| Ag3–O34 | 2.380 | 1 | 0.304 | 1.26 | 1.12 |
| Ag1–O24 | 2.381 | 1 | 0.303 | 1.26 | 1.12 |
| Ag4–O28 | 2.382 | 1 | 0.298 | 1.26 | 1.12 |
| Ag4–O36 | 2.392 | 1 | 0.295 | 1.27 | 1.12 |
| Ag2–O22 | 2.395 | 1 | 0.293 | 1.27 | 1.13 |
| Ag1–O3 | 2.428 | 1 | 0.270 | 1.29 | 1.14 |
| Ag1–O11 | 2.451 | 1 | 0.260 | 1.30 | 1.15 |
| Ag1–O33 | 2.462 | 1 | 0.253 | 1.30 | 1.16 |
| Ag3–O24 | 2.486 | 1 | 0.241 | 1.32 | 1.17 |
| Ag3–O35 | 2.489 | 1 | 0.239 | 1.32 | 1.17 |
| K3–O35 | 2.608 | 1 | 0.144 | 1.33 | 1.28 |
| K3–O21 | 2.611 | 1 | 0.143 | 1.33 | 1.28 |
| K3–O12 | 2.614 | 1 | 0.141 | 1.33 | 1.28 |
| K4–O11 | 2.614 | 1 | 0.142 | 1.33 | 1.28 |
| K3–O22 | 2.619 | 1 | 0.141 | 1.34 | 1.28 |
| K3–O27 | 2.620 | 1 | 0.138 | 1.34 | 1.28 |
| K2–O10 | 2.631 | 1 | 0.136 | 1.34 | 1.29 |
| K4–O36 | 2.632 | 1 | 0.137 | 1.34 | 1.29 |
| K4–O14 | 2.633 | 1 | 0.133 | 1.34 | 1.29 |
| K4–O10 | 2.634 | 1 | 0.136 | 1.34 | 1.29 |
| K2–O33 | 2.637 | 1 | 0.134 | 1.34 | 1.29 |
| K3–O4 | 2.643 | 1 | 0.131 | 1.35 | 1.30 |
| K4–O33 | 2.657 | 1 | 0.129 | 1.36 | 1.30 |
| K4–O13 | 2.673 | 1 | 0.122 | 1.36 | 1.31 |
| K1–O11 | 2.733 | 1 | 0.108 | 1.39 | 1.34 |
| K1–O24 | 2.735 | 1 | 0.108 | 1.39 | 1.34 |
| K1–O1 | 2.851 | 1 | 0.085 | 1.45 | 1.40 |
| K2–O20 | 2.869 | 1 | 0.081 | 1.46 | 1.41 |
| K2–O19 | 2.875 | 1 | 0.080 | 1.47 | 1.41 |
| K2–O17 | 2.881 | 1 | 0.082 | 1.47 | 1.41 |
| K1–O14 | 2.882 | 1 | 0.080 | 1.47 | 1.41 |
| K2–O18 | 2.886 | 1 | 0.081 | 1.47 | 1.41 |
| K2–O16 | 2.906 | 1 | 0.076 | 1.48 | 1.42 |
| K2–O15 | 2.914 | 1 | 0.075 | 1.49 | 1.43 |
| Rb2–O12 | 2.737 | 1 | 0.141 | 1.45 | 1.29 |
| Rb2–O35 | 2.752 | 1 | 0.136 | 1.46 | 1.29 |
| Rb4–O23 | 2.821 | 1 | 0.118 | 1.50 | 1.33 |
| Rb3–O21 | 2.829 | 1 | 0.117 | 1.50 | 1.33 |
| Rb4–O36 | 2.831 | 1 | 0.116 | 1.50 | 1.33 |
| Rb1–O22 | 2.833 | 1 | 0.116 | 1.50 | 1.33 |
| Rb3–O34 | 2.854 | 1 | 0.109 | 1.51 | 1.34 |
| Rb1–O9 | 2.860 | 1 | 0.108 | 1.52 | 1.34 |
| Rb2–O30 | 2.927 | 1 | 0.096 | 1.55 | 1.38 |
| Rb2–O5 | 2.948 | 1 | 0.092 | 1.56 | 1.39 |
| Rb2–O7 | 2.969 | 1 | 0.090 | 1.57 | 1.40 |
| Rb2–O32 | 2.976 | 1 | 0.089 | 1.58 | 1.40 |
| Rb2–O2 | 2.977 | 1 | 0.087 | 1.58 | 1.40 |
| Rb2–O25 | 2.987 | 1 | 0.086 | 1.58 | 1.40 |
| Ag2–Ag4 | 3.334 | 1 | 0.076 | 1.67 | 1.67 |
| Ag1–Ag3 | 3.383 | 1 | 0.071 | 1.69 | 1.69 |
| Rb4–Ag2 | 3.505 | 1 | 0.048 | 1.75 | 1.75 |
| Rb1–Ag4 | 3.507 | 1 | 0.048 | 1.75 | 1.75 |
| Rb3–Ag1 | 3.562 | 1 | 0.043 | 1.75 | 1.82 |
| Rb2–Ag2 | 3.631 | 1 | 0.040 | 1.78 | 1.85 |
| Rb2–Ag3 | 3.672 | 1 | 0.038 | 1.80 | 1.87 |
| K1–Ag3 | 3.485 | 1 | 0.039 | 1.64 | 1.85 |
| K3–Rb1 | 3.542 | 1 | 0.028 | 1.70 | 1.84 |
| K3–Rb3 | 3.546 | 1 | 0.027 | 1.70 | 1.84 |
| K4–Rb4 | 3.602 | 1 | 0.025 | 1.73 | 1.87 |
| K1–K4 | 3.646 | 1 | 0.019 | 1.82 | 1.82 |

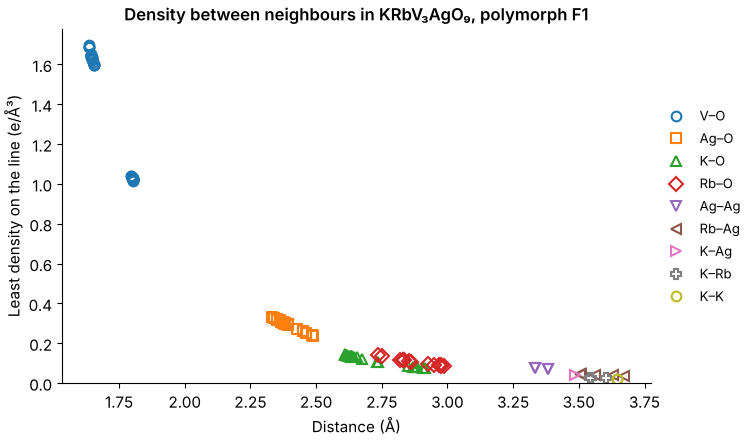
Ordering F1-3 (P1). The least electron density on the straight line between each pair of neighbours, against their distance.

This is the density in e/Å³ along the densest contact of each pair of elements, against the share of the way from the first atom to the second.

| Share | V–O, 1.63 Å | Ag–O, 2.33 Å | K–O, 2.61 Å | Rb–O, 2.74 Å | Ag–Ag, 3.33 Å | Rb–Ag, 3.51 Å | K–Ag, 3.48 Å | K–Rb, 3.54 Å | K–K, 3.65 Å |
| --- | --- | --- | --- | --- | --- | --- | --- | --- | --- |
| 0.15 | 24.2 | 20.6 | 5.15 | 11.6 | 11.1 | 4.11 | 3.61 | 3.54 | 3.38 |
| 0.20 | 13 | 13.2 | 3.63 | 3.64 | 4.22 | 2.02 | 1.92 | 1.84 | 1.67 |
| 0.25 | 9.84 | 7.11 | 2.33 | 2.13 | 1.5 | 1.04 | 0.83 | 0.785 | 0.678 |
| 0.30 | 6.7 | 3.43 | 1.29 | 1.29 | 0.579 | 0.488 | 0.333 | 0.312 | 0.259 |
| 0.35 | 4.26 | 1.65 | 0.675 | 0.734 | 0.255 | 0.219 | 0.135 | 0.124 | 0.0998 |
| 0.40 | 2.77 | 0.84 | 0.351 | 0.403 | 0.135 | 0.102 | 0.0627 | 0.0537 | 0.0425 |
| 0.45 | 2 | 0.483 | 0.199 | 0.229 | 0.0882 | 0.0575 | 0.0408 | 0.0305 | 0.0234 |
| 0.50 | 1.71 | 0.349 | 0.146 | 0.153 | 0.0759 | 0.0476 | 0.0417 | 0.0288 | 0.0192 |
| 0.55 | 1.76 | 0.345 | 0.16 | 0.146 | 0.0883 | 0.0597 | 0.0587 | 0.045 | 0.024 |
| 0.60 | 2.08 | 0.446 | 0.24 | 0.202 | 0.135 | 0.101 | 0.102 | 0.0927 | 0.0437 |
| 0.65 | 2.65 | 0.685 | 0.411 | 0.341 | 0.256 | 0.2 | 0.203 | 0.208 | 0.102 |
| 0.70 | 3.52 | 1.16 | 0.756 | 0.635 | 0.579 | 0.454 | 0.463 | 0.47 | 0.262 |
| 0.75 | 4.67 | 1.99 | 1.43 | 1.24 | 1.5 | 1.18 | 1.21 | 1.01 | 0.683 |
| 0.80 | 6.07 | 3.39 | 2.67 | 2.4 | 4.22 | 3.41 | 3.5 | 1.98 | 1.67 |
| 0.85 | 8.32 | 5.41 | 4.71 | 4.44 | 11.2 | 9.71 | 9.9 | 3.98 | 3.39 |

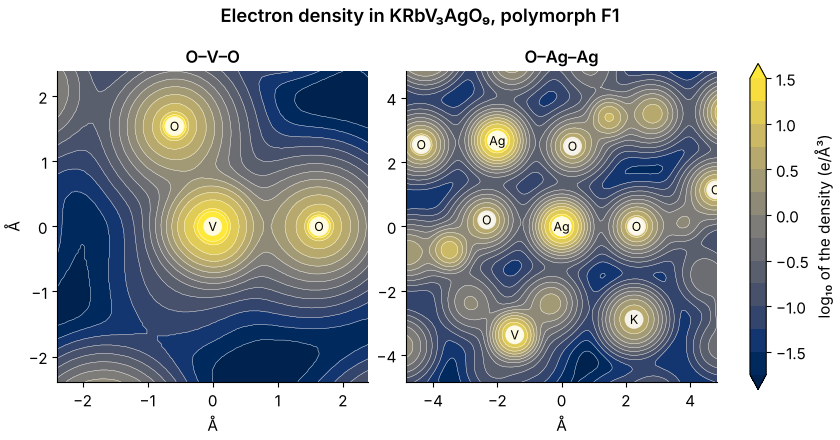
Ordering F1-3 (P1). The density of all electrons in planes through O–V–O and O–Ag–Ag, with contours a quarter of a decade apart. Atoms within 0.35 Å of a plane are labelled.

The electron localisation function, ELF, is near 1 where electrons pair, 0.5 in a uniform gas, and near 0 between closed shells. It was found from the smooth valence orbitals on a grid of 60×60×70 points, so it is only qualitative near a nucleus, and means nothing inside the cores. These are its values along the same lines.

| Share | V–O | Ag–O | K–O | Rb–O | Ag–Ag | Rb–Ag | K–Ag | K–Rb | K–K |
| --- | --- | --- | --- | --- | --- | --- | --- | --- | --- |
| 0.25 | 0.71 | 0.62 | 0.87 | 0.89 | 0.44 | 0.89 | 0.84 | 0.83 | 0.82 |
| 0.30 | 0.70 | 0.55 | 0.86 | 0.88 | 0.28 | 0.81 | 0.67 | 0.68 | 0.63 |
| 0.35 | 0.60 | 0.43 | 0.74 | 0.83 | 0.17 | 0.58 | 0.28 | 0.33 | 0.25 |
| 0.40 | 0.46 | 0.27 | 0.45 | 0.63 | 0.09 | 0.18 | 0.04 | 0.05 | 0.04 |
| 0.45 | 0.34 | 0.14 | 0.12 | 0.25 | 0.05 | 0.03 | 0.01 | 0.01 | 0.01 |
| 0.50 | 0.34 | 0.09 | 0.04 | 0.06 | 0.04 | 0.02 | 0.02 | 0.01 | 0.01 |
| 0.55 | 0.47 | 0.13 | 0.07 | 0.05 | 0.05 | 0.04 | 0.05 | 0.05 | 0.01 |
| 0.60 | 0.66 | 0.35 | 0.32 | 0.21 | 0.09 | 0.10 | 0.10 | 0.29 | 0.04 |
| 0.65 | 0.76 | 0.65 | 0.65 | 0.56 | 0.17 | 0.18 | 0.17 | 0.64 | 0.25 |
| 0.70 | 0.78 | 0.81 | 0.80 | 0.78 | 0.28 | 0.28 | 0.27 | 0.82 | 0.62 |
| 0.75 | 0.74 | 0.85 | 0.85 | 0.85 | 0.44 | 0.42 | 0.42 | 0.89 | 0.82 |

| Pair | Mean ELF where the density is least |
| --- | --- |
| V–O | 0.31 |
| Ag–O | 0.09 |
| K–O | 0.03 |
| Rb–O | 0.03 |
| Ag–Ag | 0.04 |
| Rb–Ag | 0.02 |
| K–Ag | 0.01 |
| K–Rb | 0.01 |
| K–K | 0.01 |

Its maxima above 0.6 that lie over 0.45 Å from every nucleus mark bonding pairs, lone pairs, or the closed outer shell of an anion or a cation. One this close to a heavy atom can lie inside its core. In a void with almost no density the function is unreliable. Those over 0.5 Å beyond the nearest atom's covalent radius aren't listed. This is the highest beside each site.

| Nearest site | ELF | Fractional position | Distance (Å) | Next nearest | Its distance (Å) |
| --- | --- | --- | --- | --- | --- |
| Rb3 | 0.90 | 0.300 0.300 0.957 | 0.76 | O21 | 2.39 |
| Rb4 | 0.90 | 0.317 0.300 0.471 | 0.76 | O13 | 2.37 |
| Rb2 | 0.90 | 0.650 0.650 0.129 | 0.75 | O35 | 2.33 |
| Rb1 | 0.90 | 0.033 0.050 0.214 | 0.77 | O22 | 2.37 |
| K1 | 0.88 | 0.033 0.017 0.714 | 0.69 | O11 | 2.29 |
| K2 | 0.88 | 0.633 0.667 0.629 | 0.65 | O16 | 2.37 |
| K4 | 0.88 | 0.083 0.300 0.557 | 0.68 | O13 | 2.28 |
| K3 | 0.88 | 0.250 0.033 0.114 | 0.69 | O27 | 2.24 |
| O22 | 0.87 | 0.200 0.900 0.286 | 0.59 | V6 | 2.16 |
| O11 | 0.87 | 0.917 0.183 0.771 | 0.64 | K1 | 2.20 |
| O36 | 0.87 | 0.133 0.433 0.386 | 0.56 | V4 | 2.13 |
| O21 | 0.87 | 0.417 0.133 0.886 | 0.61 | V5 | 2.08 |
| O24 | 0.87 | 0.817 0.083 0.714 | 0.57 | V12 | 2.11 |
| O14 | 0.87 | 0.067 0.117 0.486 | 0.61 | V6 | 2.17 |
| O34 | 0.87 | 0.517 0.250 0.957 | 0.56 | V10 | 2.10 |
| O4 | 0.87 | 0.250 0.200 0.186 | 0.60 | K3 | 2.20 |
| O13 | 0.87 | 0.217 0.267 0.686 | 0.59 | V5 | 2.17 |
| O27 | 0.87 | 0.133 0.083 0.971 | 0.57 | V11 | 2.12 |
| O23 | 0.87 | 0.250 0.533 0.443 | 0.59 | V3 | 2.15 |
| O33 | 0.87 | 0.700 0.500 0.557 | 0.58 | K2 | 2.08 |
| O9 | 0.87 | 0.067 0.817 0.214 | 0.61 | V1 | 2.12 |
| O3 | 0.87 | 0.450 0.383 0.643 | 0.57 | V3 | 2.09 |
| O1 | 0.87 | 0.883 0.950 0.014 | 0.58 | V1 | 2.09 |
| O10 | 0.87 | 0.850 0.617 0.600 | 0.56 | V2 | 2.15 |
| O28 | 0.87 | 0.950 0.883 0.529 | 0.59 | V12 | 2.06 |
| O35 | 0.87 | 0.617 0.850 0.114 | 0.56 | V7 | 2.12 |
| O15 | 0.87 | 0.817 0.733 0.314 | 0.59 | V7 | 2.11 |
| O12 | 0.87 | 0.467 0.733 0.057 | 0.57 | V8 | 2.17 |
| O25 | 0.87 | 0.517 0.600 0.357 | 0.58 | V9 | 2.08 |
| O2 | 0.87 | 0.733 0.817 0.800 | 0.59 | V2 | 2.06 |
| O16 | 0.87 | 0.600 0.517 0.857 | 0.61 | V8 | 2.11 |
| O26 | 0.87 | 0.383 0.450 0.157 | 0.60 | V10 | 2.13 |
| O30 | 0.86 | 0.783 0.317 0.100 | 0.59 | V10 | 2.08 |
| O19 | 0.86 | 0.350 0.767 0.600 | 0.61 | V6 | 2.10 |
| O6 | 0.86 | 0.117 0.650 0.771 | 0.60 | V2 | 2.08 |
| O8 | 0.86 | 0.217 0.683 0.886 | 0.60 | V8 | 2.03 |
| O5 | 0.86 | 0.000 0.550 0.071 | 0.59 | V4 | 2.02 |
| O29 | 0.86 | 0.683 0.217 0.400 | 0.60 | V9 | 2.05 |
| O20 | 0.86 | 0.550 0.000 0.571 | 0.60 | V5 | 2.01 |
| O17 | 0.86 | 0.333 0.883 0.743 | 0.60 | V8 | 2.04 |
| O31 | 0.86 | 0.633 0.133 0.271 | 0.57 | V10 | 2.04 |
| O32 | 0.86 | 0.867 0.367 0.243 | 0.62 | V9 | 2.05 |
| O7 | 0.86 | 0.983 0.450 0.914 | 0.59 | V11 | 2.02 |
| O18 | 0.86 | 0.450 0.983 0.429 | 0.56 | V6 | 2.02 |
| V8 | 0.83 | 0.383 0.717 0.857 | 0.48 | O16 | 1.61 |
| V5 | 0.83 | 0.400 0.033 0.700 | 0.52 | O13 | 1.62 |
| V11 | 0.83 | 0.933 0.300 0.957 | 0.49 | O7 | 1.61 |
| V6 | 0.83 | 0.300 0.933 0.471 | 0.53 | O14 | 1.59 |
| V1 | 0.83 | 0.050 0.717 0.029 | 0.49 | O1 | 1.61 |
| V3 | 0.83 | 0.233 0.650 0.586 | 0.50 | O23 | 1.58 |
| V2 | 0.83 | 0.950 0.617 0.800 | 0.53 | O7 | 1.64 |
| V12 | 0.83 | 0.733 0.050 0.529 | 0.49 | O28 | 1.51 |
| V9 | 0.83 | 0.717 0.383 0.371 | 0.47 | O32 | 1.63 |
| V10 | 0.83 | 0.650 0.233 0.086 | 0.49 | O30 | 1.60 |
| V4 | 0.82 | 0.050 0.367 0.271 | 0.50 | O4 | 1.57 |
| V7 | 0.82 | 0.667 0.933 0.243 | 0.49 | O15 | 1.55 |
| Ag1 | 0.62 | 0.583 0.367 0.743 | 0.53 | O3 | 1.92 |
| Ag4 | 0.62 | 0.967 0.750 0.429 | 0.52 | O28 | 1.87 |
| Ag2 | 0.62 | 0.283 0.667 0.243 | 0.53 | O9 | 1.85 |
| Ag3 | 0.62 | 0.750 0.967 0.929 | 0.54 | O1 | 1.81 |

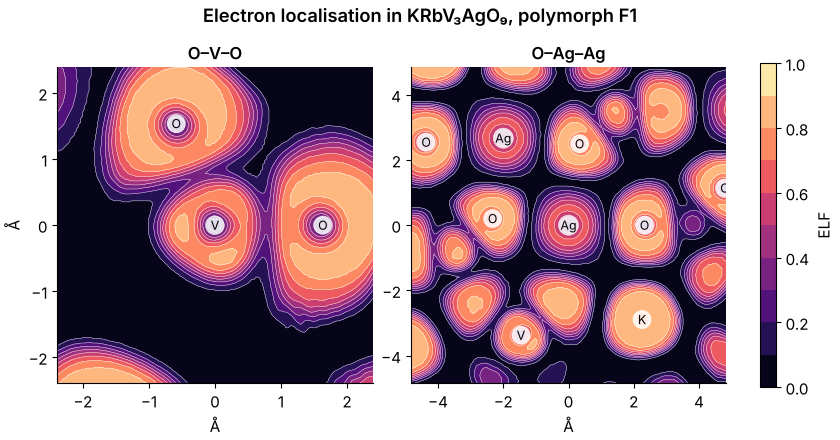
Ordering F1-3 (P1). The electron localisation function of the valence electrons in planes through O–V–O and O–Ag–Ag. Atoms within 0.35 Å of a plane are labelled, and values inside their cores mean nothing. Any specks or ragged edges where the density is low are numerical noise.

VASP averages an electron's electrostatic energy in the smooth density over a small sphere round each nucleus. Between atoms of one element, a lower energy tends to bind the core electrons more tightly. It isn't a core level, which also feels exchange and correlation, and the true shape of the atom's own shells inside its sphere. So calculated core levels can split by more or less. These are VASP's values in eV, with the atoms in order of atomic number.

```
 average (electrostatic) potential at core
       1-121.2632       2-121.2274       3-121.1962       4-121.1426       5-121.7775
       6-121.7655       7-121.7865       8-121.7900       9-121.3441      10-121.2206
      11-121.2227      12-121.2269      13-121.1018      14-121.1341      15-121.2616
      16-121.2208      17-121.7666      18-121.7986      19-121.7760      20-121.7474
      21-121.2372      22-121.2523      23-121.3304      24-121.3338      25-121.2452
      26-121.2526      27-121.1392      28-121.2366      29-121.7900      30-121.7952
      31-121.7960      32-121.8017      33-121.2370      34-121.3453      35-121.2559
      36-121.2637      37 -82.5119      38 -82.2564      39 -81.9841      40 -82.0210
      41-104.9693      42-104.9577      43-104.9301      44-104.9648      45-104.9366
      46-104.9728      47-104.9868      48-104.9726      49-104.9885      50-104.9654
      51-104.9643      52-104.9449      53 -57.1537      54 -56.9178      55 -57.1087
      56 -57.0973      57 -94.6815      58 -94.7327      59 -94.6838      60 -94.6918
```

| Site | Energy at the core (eV) | Below the element's mean (eV) | Madelung potential of the Bader charges (V) | Of the nominal charges (V) |
| --- | --- | --- | --- | --- |
| K1 | -82.512 | +0.32 | -8.11 | -10.86 |
| K2 | -82.256 | +0.06 | -8.31 | -10.66 |
| K3 | -81.984 | -0.21 | -8.87 | -15.58 |
| K4 | -82.021 | -0.17 | -8.73 | -14.79 |
| Rb1 | -57.154 | +0.08 | -7.72 | -10.47 |
| Rb2 | -56.918 | -0.15 | -7.88 | -10.30 |
| Rb3 | -57.109 | +0.04 | -7.74 | -10.40 |
| Rb4 | -57.097 | +0.03 | -7.75 | -10.38 |
| V1 | -104.969 | +0.01 | -24.50 | -51.59 |
| V2 | -104.958 | -0.01 | -24.58 | -51.54 |
| V3 | -104.930 | -0.03 | -24.53 | -51.68 |
| V4 | -104.965 | 0.00 | -24.52 | -51.73 |
| V5 | -104.937 | -0.03 | -24.59 | -51.72 |
| V6 | -104.973 | +0.01 | -24.57 | -51.65 |
| V7 | -104.987 | +0.02 | -24.52 | -51.32 |
| V8 | -104.973 | +0.01 | -24.58 | -51.35 |
| V9 | -104.989 | +0.03 | -24.59 | -51.51 |
| V10 | -104.965 | 0.00 | -24.50 | -51.68 |
| V11 | -104.964 | 0.00 | -24.59 | -51.86 |
| V12 | -104.945 | -0.02 | -24.56 | -51.79 |
| Ag1 | -94.681 | -0.02 | -10.04 | -17.89 |
| Ag2 | -94.733 | +0.04 | -10.21 | -18.66 |
| Ag3 | -94.684 | -0.01 | -10.33 | -18.59 |
| Ag4 | -94.692 | -0.01 | -10.30 | -18.53 |
| O1 | -121.263 | -0.16 | +11.84 | +25.45 |
| O2 | -121.227 | -0.19 | +11.89 | +25.79 |
| O3 | -121.196 | -0.22 | +11.73 | +25.57 |
| O4 | -121.143 | -0.28 | +12.09 | +25.79 |
| O5 | -121.778 | +0.36 | +15.76 | +33.74 |
| O6 | -121.766 | +0.35 | +15.68 | +33.66 |
| O7 | -121.787 | +0.37 | +15.96 | +33.83 |
| O8 | -121.790 | +0.37 | +15.65 | +33.76 |
| O9 | -121.344 | -0.07 | +11.90 | +23.71 |
| O10 | -121.221 | -0.20 | +12.17 | +24.61 |
| O11 | -121.223 | -0.20 | +12.07 | +23.96 |
| O12 | -121.227 | -0.19 | +12.18 | +24.62 |
| O13 | -121.102 | -0.32 | +12.01 | +25.84 |
| O14 | -121.134 | -0.28 | +12.08 | +25.84 |
| O15 | -121.262 | -0.16 | +11.95 | +25.83 |
| O16 | -121.221 | -0.20 | +11.95 | +25.89 |
| O17 | -121.767 | +0.35 | +15.82 | +33.87 |
| O18 | -121.799 | +0.38 | +15.93 | +33.98 |
| O19 | -121.776 | +0.36 | +15.64 | +33.75 |
| O20 | -121.747 | +0.33 | +15.66 | +33.65 |
| O21 | -121.237 | -0.18 | +12.09 | +23.83 |
| O22 | -121.252 | -0.17 | +12.15 | +23.89 |
| O23 | -121.330 | -0.09 | +11.83 | +23.58 |
| O24 | -121.334 | -0.09 | +11.84 | +23.58 |
| O25 | -121.245 | -0.17 | +11.91 | +25.73 |
| O26 | -121.253 | -0.17 | +11.77 | +25.38 |
| O27 | -121.139 | -0.28 | +12.04 | +25.71 |
| O28 | -121.237 | -0.18 | +11.76 | +25.43 |
| O29 | -121.790 | +0.37 | +15.70 | +33.65 |
| O30 | -121.795 | +0.38 | +15.80 | +33.74 |
| O31 | -121.796 | +0.38 | +15.73 | +33.74 |
| O32 | -121.802 | +0.38 | +15.96 | +33.84 |
| O33 | -121.237 | -0.18 | +12.19 | +24.75 |
| O34 | -121.345 | -0.07 | +11.90 | +23.76 |
| O35 | -121.256 | -0.16 | +12.25 | +24.78 |
| O36 | -121.264 | -0.16 | +12.13 | +23.99 |

The Madelung potentials are Ewald sums over point charges at the other nuclei. A higher one binds electrons more tightly, but it leaves out the atom's own charge and the shapes of its neighbours, so it need not follow small shifts. Their energy, E = ½ Σ qV, is -10.23 eV per atom with the Bader charges and -43.91 with the nominal ones.

### Means over the orderings

The weights are scaled to add to one: 0.850 and 0.150. The spread is the weighted standard deviation.

| Element | Bader charge (e) | Spread between orderings (e) | Volume (Å³) |
| --- | --- | --- | --- |
| Rb | +0.881 | 0.001 | 24.05 |
| K | +0.870 | 0.000 | 18.45 |
| V | +2.195 | 0.000 | 8.04 |
| Ag | +0.822 | 0.001 | 17.79 |
| O | -1.018 | 0.000 | 16.67 |

| Pair | Distance (Å) | Least density (e/Å³) | Orderings that have it |
| --- | --- | --- | --- |
| V–O | 1.723 | 1.333 | F1-1 (C2/c) and F1-3 (P1) |
| Ag–O | 2.364 | 0.314 | F1-1 (C2/c) and F1-3 (P1) |
| Rb–O | 2.842 | 0.113 | F1-1 (C2/c) and F1-3 (P1) |
| K–O | 2.749 | 0.109 | F1-1 (C2/c) and F1-3 (P1) |
| Rb–Ag | 3.531 | 0.046 | F1-1 (C2/c) and F1-3 (P1) |
| K–Rb | 3.578 | 0.026 | F1-1 (C2/c) and F1-3 (P1) |
| Ag–Ag | 3.359 | 0.074 | F1-3 (P1) |
| K–Ag | 3.485 | 0.039 | F1-3 (P1) |
| K–K | 3.646 | 0.019 | F1-3 (P1) |

## Elastic constants of KRbV3AgO9, polymorph F1

The elastic tensor says how hard the crystal is to deform in each way, and so whether it is mechanically stable, how stiff a polycrystal or a film of it would be, and how fast sound travels in it. It is found here by straining the cell a little, relaxing the atoms and reading the stress.

This polymorph has several orderings, and the values are for one of them: F1-1, 60 atoms in C2/c, standing for 81% of the weight at 300 K.

### The set-up

The calculations are in VASP, with the projector augmented-wave method, plane waves up to 600 eV and r²SCAN+rVV10. The cell has 60 atoms, and its k-mesh is 2×2×2, centred on Γ. There is no spin polarisation or spin–orbit coupling. Every distorted cell keeps that mesh and the same Fourier grids, of which the finer is 144×144×160, so that the errors of the grids cancel between cells. VASP calculates one fixed geometry at a time, which is called a point, and a quasi-Newton optimiser outside it moves the atoms between points, with a first guess at the curvatures that it corrects as it goes. The first point of a run starts from rough orbitals in PBE.

These settings move the minimum a little, so the cell was relaxed again, from where an earlier relaxation had ended, and then the atoms alone. The points' volumes were 938.01, 919.37, 936.80, 937.92, 936.99, 937.14, 937.14, 937.14, 937.14, 937.14, 937.14, 937.14, 937.14, 937.14, 937.14 and 937.14 Å³. The second is a deliberate change, which tests the stress against the energy. A soft crystal's stress depends strongly on where its atoms sit, so the limit on forces is 3 meV/Å, or 6 after eight points. A relaxation that never meets its limits ends by calculating its best geometry again. VASP's input for the last of these points was:

```
ENCUT = 600
PREC = Normal
LASPH = True
GGA_COMPAT = False
LMAXMIX = 6
LREAL = False
ISIF = 2
ALGO = Normal
EDIFF = 3e-06
NELM = 100
NELMIN = 14
NBANDS = 314
ISMEAR = 0
SIGMA = 0.03
NGXF = 144
NGYF = 144
NGZF = 160
NGX = 64
NGY = 64
NGZ = 72
AMIX = 0.4
AMIX_MAG = 0.6
BMIX_MAG = 0.3
AMIN = 0.1
METAGGA = R2SCAN
LUSE_VDW = True
IVDW_NL = 2
BPARAM = 11.95
CPARAM = 0.0093
```

At the first point the electrons settled in these cycles, whose columns are the step, the energy in eV, its change, the change of the band energy, the number of evaluations, and the residuals of the orbitals and of the density:

```
DAV:   1    -0.711764596154E+03   -0.71176E+03   -0.16455E+01  7110   0.397E+01    0.329E+01
DAV:   2    -0.711876958119E+03   -0.11236E+00   -0.15101E+01  6855   0.490E+01    0.246E+01
DAV:   3    -0.709807636150E+03    0.20693E+01   -0.85786E+00  7125   0.436E+01    0.182E+01
DAV:   4    -0.709131670283E+03    0.67597E+00   -0.17670E+00  7350   0.137E+01    0.506E+00
DAV:   5    -0.709064508574E+03    0.67162E-01   -0.31909E-01  7215   0.567E+00    0.144E+00
DAV:   6    -0.709051341224E+03    0.13167E-01   -0.10808E-01  7365   0.313E+00    0.157E+00
DAV:   7    -0.709053101195E+03   -0.17600E-02   -0.30666E-02  7500   0.114E+00    0.394E-01
DAV:   8    -0.709053395285E+03   -0.29409E-03   -0.72795E-03  7560   0.718E-01    0.104E+00
DAV:   9    -0.709053560096E+03   -0.16481E-03   -0.30329E-03  7560   0.400E-01    0.350E-01
DAV:  10    -0.709053704624E+03   -0.14453E-03   -0.12841E-03  7560   0.237E-01    0.368E-01
DAV:  11    -0.709053749181E+03   -0.44557E-04   -0.63799E-04  7560   0.159E-01    0.821E-02
DAV:  12    -0.709053784768E+03   -0.35587E-04   -0.32016E-04  7545   0.101E-01    0.115E-01
DAV:  13    -0.709053801635E+03   -0.16866E-04   -0.16818E-04  6840   0.750E-02    0.981E-02
DAV:  14    -0.709053809502E+03   -0.78670E-05   -0.88122E-05  5760   0.522E-02    0.205E-02
DAV:  15    -0.709053814117E+03   -0.46158E-05   -0.47916E-05  5070   0.385E-02    0.266E-02
DAV:  16    -0.709053816058E+03   -0.19401E-05   -0.26358E-05  4530   0.278E-02
```

For each point the next listing has VASP's last cycle, its energy in eV and its stress, and then the largest force. The stress is in kbar, in the order xx, yy, zz, xy, yz, zx, and is positive in compression. Below, stresses are multiplied by −0.1, to be in GPa and positive in tension, and are put in the order xx, yy, zz, yz, xz, xy.

```
point 1
DAV:  16    -0.709053816058E+03   -0.19401E-05   -0.26358E-05  4530   0.278E-02
   1 F= -.70905382E+03 E0= -.70905382E+03  d E =-.181212E-57
  in kB      -6.37206    -5.88869    -6.13010    -0.00000    -0.00000    -0.04524
  largest force 21.8 meV/Å
point 2
DAV:  15    -0.708984216110E+03   -0.58045E-06   -0.84112E-06  3240   0.231E-02
   1 F= -.70898422E+03 E0= -.70898422E+03  d E =-.887097E-40
  in kB       2.65853     1.34004     2.26640     0.00000     0.00000     0.25905
  largest force 44.2 meV/Å
point 3
DAV:  19    -0.709054423976E+03   -0.17700E-05   -0.50747E-06  3240   0.181E-02
   1 F= -.70905442E+03 E0= -.70905442E+03  d E =-.324568E-43
  in kB      -5.11467    -5.24282    -5.22847     0.00000    -0.00000     0.09152
  largest force 14.1 meV/Å
point 4
DAV:  11    -0.709054570488E+03    0.14390E-05   -0.61783E-06  3330   0.269E-02
   1 F= -.70905457E+03 E0= -.70905457E+03  d E =-.103909E-41
  in kB      -6.57213    -6.69757    -6.74880     0.00000    -0.00000    -0.01753
  largest force 13.4 meV/Å
point 5
DAV:  11    -0.709054420102E+03   -0.15718E-05   -0.86079E-06  3465   0.246E-02
   1 F= -.70905442E+03 E0= -.70905442E+03  d E =-.426704E-39
  in kB      -5.79761    -6.24225    -6.00922     0.00000    -0.00000     0.02608
  largest force 22.0 meV/Å
point 6
DAV:   9    -0.709055008947E+03    0.13216E-06   -0.16523E-05  4425   0.444E-02
   1 F= -.70905501E+03 E0= -.70905501E+03  d E =-.181908E-38
  in kB      -6.04911    -5.85801    -5.79111     0.00000    -0.00000     0.02109
  largest force 14.5 meV/Å
point 7
DAV:   5    -0.709055009315E+03   -0.10131E-06   -0.22873E-06  2700   0.144E-02
   1 F= -.70905501E+03 E0= -.70905501E+03  d E =-.439418E-38
  in kB      -6.10591    -5.90762    -5.84625     0.00000    -0.00000     0.01793
  largest force 15.5 meV/Å
point 8
DAV:  10    -0.709054303358E+03   -0.12640E-05   -0.17169E-05  4320   0.395E-02
   1 F= -.70905430E+03 E0= -.70905430E+03  d E =-.385168E-38
  in kB      -6.14994    -6.19308    -6.23055     0.00000    -0.00000     0.00855
  largest force 38.1 meV/Å
point 9
DAV:  10    -0.709055033327E+03   -0.46130E-06   -0.52486E-06  3525   0.278E-02
   1 F= -.70905503E+03 E0= -.70905503E+03  d E =-.302328E-37
  in kB      -6.10226    -6.06532    -5.97522     0.00000    -0.00000     0.05565
  largest force 19.9 meV/Å
point 10
DAV:   8    -0.709054835955E+03   -0.42206E-06   -0.84788E-06  3435   0.267E-02
   1 F= -.70905484E+03 E0= -.70905484E+03  d E =-.467359E-37
  in kB      -6.14366    -6.16643    -6.07388     0.00000    -0.00000     0.10177
  largest force 28.8 meV/Å
point 11
DAV:  14    -0.709055031906E+03   -0.51652E-07   -0.69409E-07  2205   0.730E-03
   1 F= -.70905503E+03 E0= -.70905503E+03  d E =-.182732E-36
  in kB      -6.11716    -6.10344    -6.01500     0.00000    -0.00000     0.07856
  largest force 8.1 meV/Å
point 12
DAV:  14    -0.709054983838E+03   -0.97956E-07   -0.10410E-06  2430   0.958E-03
   1 F= -.70905498E+03 E0= -.70905498E+03  d E =-.546488E-36
  in kB      -6.05343    -6.10783    -6.06850     0.00000    -0.00000     0.04808
  largest force 10.1 meV/Å
point 13
DAV:  14    -0.709054985839E+03   -0.10873E-06   -0.81206E-07  2430   0.848E-03
   1 F= -.70905499E+03 E0= -.70905499E+03  d E =-.353236E-35
  in kB      -6.19035    -6.06483    -5.96873     0.00000    -0.00000     0.06589
  largest force 8.1 meV/Å
point 14
DAV:  14    -0.709055081004E+03   -0.11021E-06   -0.14037E-06  2295   0.108E-02
   1 F= -.70905508E+03 E0= -.70905508E+03  d E =-.438774E-35
  in kB      -6.14436    -6.14383    -6.06466     0.00000    -0.00000     0.05591
  largest force 4.2 meV/Å
point 15
DAV:  14    -0.709055057746E+03   -0.11169E-06   -0.11066E-06  2430   0.988E-03
   1 F= -.70905506E+03 E0= -.70905506E+03  d E =-.908880E-35
  in kB      -6.11858    -6.04823    -5.96872     0.00000    -0.00000     0.01310
  largest force 4.6 meV/Å
point 16
DAV:  14    -0.709055058327E+03   -0.13802E-07   -0.19847E-07  2160   0.397E-03
   1 F= -.70905506E+03 E0= -.70905506E+03  d E =-.181744E-34
  in kB      -6.10068    -6.02825    -5.94992     0.00000    -0.00000     0.01855
  largest force 5.2 meV/Å
```

The last point's cell, and its atoms' positions in Å and forces in eV/Å, follow. The atoms are in the order 36 O, 4 K, 12 V, 4 Rb and 4 Ag.

```
  volume of cell :      937.14
      direct lattice vectors                 reciprocal lattice vectors
     8.556673574 -5.170026720 -0.002163839     0.058438820 -0.096711299  0.019367780
     8.556673574  5.170026720 -0.002163839     0.058438820  0.096711299  0.019367780
    -3.510685420  0.000000000 10.592866900     0.000023875  0.000000000  0.094411062

 POSITION                                       TOTAL-FORCE (eV/Angst)
 -----------------------------------------------------------------------------------
     13.41953      0.08780      5.24305         0.001056     -0.000852     -0.001810
     10.67080      0.15109      7.18391        -0.000914      0.000406     -0.000835
      4.55515     -0.33577      9.03276        -0.002282      0.000117      0.000227
      2.93186     -0.15109      3.40463         0.000914     -0.000406      0.000835
      3.64915     -2.74427      4.15343        -0.000683     -0.000694      0.000347
      3.65743     -2.84517      8.18952         0.000289      0.000134     -0.000965
      9.95351      2.74427      6.43511         0.000683      0.000694     -0.000347
      5.97323     -2.60486      5.84697        -0.000403     -0.000117      0.000557
      6.11255     -3.72607      3.24477         0.000380      0.002348     -0.000123
      9.56247      1.76505      9.05189         0.000266      0.001191     -0.000136
      7.49011      3.72607      7.34377        -0.000380     -0.002348      0.000123
      8.61916     -1.87860      5.08135        -0.000462     -0.000811      0.000070
      1.17652      0.15109      8.70107         0.000914      0.000406      0.000835
      1.93848      0.08780      0.04906        -0.001056     -0.000852      0.001810
     12.42614     -0.15109      1.88747        -0.000914     -0.000406     -0.000835
      7.29217     -0.33577      6.85221         0.002282      0.000117     -0.000227
      8.18989     -2.84517      7.69546        -0.000289      0.000134      0.000965
     11.70886     -2.74427      1.13868         0.000683     -0.000694     -0.000347
      5.87409     -2.60486     10.03800         0.000403     -0.000117     -0.000557
      1.89381      2.74427      9.44986        -0.000683      0.000694      0.000347
      2.28485      1.76505      6.83309        -0.000266      0.001191      0.000136
      9.24545     -3.72607      2.04733        -0.000380      0.002348      0.000123
      6.73884     -1.87860      0.21076         0.000462     -0.000811     -0.000070
      4.35721      3.72607      8.54121         0.000380     -0.002348     -0.000123
      9.04751      0.33577      1.55578         0.002282     -0.000117     -0.000227
      6.31049      0.33577      3.73633        -0.002282     -0.000117      0.000227
      0.18313     -0.08780      5.34549        -0.001056      0.000852      0.001810
     11.66419     -0.08780     10.53948         0.001056      0.000852     -0.001810
      7.72857      2.60486      0.55054        -0.000403      0.000117      0.000557
      7.62943      2.60486      4.74157         0.000403      0.000117     -0.000557
      5.41277      2.84517      2.89308         0.000289     -0.000134     -0.000965
      9.94524      2.84517      2.39902        -0.000289     -0.000134      0.000965
      6.86382      1.87860     10.37778        -0.000462      0.000811      0.000070
      4.98350      1.87860      5.50719         0.000462      0.000811     -0.000070
     11.31781     -1.76505      3.75545         0.000266     -0.001191     -0.000136
      4.04019     -1.76505      1.53665        -0.000266     -0.001191      0.000136
      5.92366     -4.58084      7.94249        -0.000000     -0.000191      0.000000
      5.92366      1.67818      7.94249        -0.000000      0.000331      0.000000
      7.67900     -1.67818      2.64605        -0.000000     -0.000331      0.000000
      7.67900      4.58084      2.64605        -0.000000      0.000191      0.000000
      5.16834     -3.60373      4.58612        -0.000932      0.000387      0.002879
     10.58448      1.68946      7.75382         0.000076     -0.001525      0.000989
      4.30325     -1.86543      9.55791         0.002787     -0.000289      0.000246
      3.01818     -1.68946      2.83472        -0.000076      0.001525     -0.000989
      1.26284      1.68946      8.13115        -0.000076     -0.001525     -0.000989
     10.18967     -3.60373      0.70599         0.000932      0.000387     -0.002879
     12.33983     -1.68946      2.45739         0.000076      0.001525      0.000989
      7.54407     -1.86543      6.32706        -0.002787     -0.000289     -0.000246
      9.29942      1.86543      1.03063        -0.002787      0.000289     -0.000246
      6.05859      1.86543      4.26148         0.002787      0.000289      0.000246
      8.43432      3.60373      6.00242         0.000932     -0.000387     -0.002879
      3.41300      3.60373      9.88255        -0.000932     -0.000387      0.002879
      9.83855      0.57657      4.39813        -0.000257     -0.000805      0.000918
      3.76411     -0.57657      6.19041         0.000257      0.000805     -0.000918
      8.08321     -0.57657      9.69456        -0.000257      0.000805      0.000918
      5.51945      0.57657      0.89398         0.000257     -0.000805     -0.000918
     12.04739     -1.52283      6.17807         0.004314      0.000007      0.002979
      1.55527      1.52283      4.41047        -0.004314     -0.000007     -0.002979
     -0.20007     -1.52283      9.70691        -0.004314      0.000007     -0.002979
     13.80273      1.52283      0.88163         0.004314     -0.000007      0.002979
 -----------------------------------------------------------------------------------
    total drift:                               -0.000000     -0.000000      0.000000
```

This is the unstrained structure of polymorph F1. Reduced by its symmetry, with the conventional cell in Å and degrees and one atom of each site, it is:

```
C2/c; a 17.113, b 10.340, c 11.159, α 90.0, β 108.4, γ 90.0
K 4e 0.500 0.557 0.750
K 4e 0.500 0.162 0.750
Rb 8f 0.660 0.056 0.415
V 8f 0.391 0.651 0.433
V 8f 0.769 0.163 0.732
V 8f 0.437 0.820 0.902
Ag 8f 0.824 0.853 0.584
O 8f 0.886 0.008 0.495
O 8f 0.763 0.015 0.678
O 8f 0.441 0.968 0.853
O 8f 0.294 0.735 0.392
O 8f 0.372 0.725 0.773
O 8f 0.462 0.748 0.552
O 8f 0.420 0.640 0.306
O 8f 0.734 0.171 0.855
O 8f 0.602 0.818 0.480
K has 6 or 8 O at 2.62–2.94 Å; Rb has 8 O at 2.83–3.03 Å; V has 4 O at 1.64–1.80 Å; Ag has 6 O at 2.31–2.54 Å.
```

Tensors and directions refer to the frame that has x along a and y along b. In it the conventional cell's vectors, in Å, are:

```
a = 17.1133 0.0000 -0.0043
b = 0.0000 10.3401 0.0000
c = -3.5107 0.0000 10.5929
```

### The strained cells

Hooke's law in Voigt's notation is σ = C ε, where the indices 1 to 6 stand for xx, yy, zz, yz, xz and xy, and a shear is the engineering strain, twice the tensor's entry. The symmetry of this cell leaves 13 independent constants. Each strain gives six stresses, and 4 strains fix them all. Each is taken with both signs, and half the difference of the two stresses is used, which cancels the stress at rest and the term of second order. In each run the first point has the atoms carried along by the strain, and the later ones relax them at a fixed cell. The last geometry is calculated again, from its own orbitals, since the stress settles later than the energy. The forces' change between such repeats is their noise, and can take them a little over the limit.

Strain 1 is ε₁ = 1%.

```
point 1
DAV:  16    -0.709010608344E+03   -0.19667E-05   -0.23863E-05  4545   0.276E-02
   1 F= -.70901061E+03 E0= -.70901061E+03  d E =-.659278E-41
  in kB     -21.74714   -13.57267   -15.85914    -0.00000    -0.00000     1.06013
  largest force 271.4 meV/Å
point 2
DAV:  12    -0.709037244755E+03    0.62952E-07   -0.15453E-05  3960   0.261E-02
   1 F= -.70903724E+03 E0= -.70903724E+03  d E =-.114484E-49
  in kB     -12.04005    -9.39923   -10.51887    -0.00000    -0.00000     0.05909
  largest force 46.2 meV/Å
point 3
DAV:  12    -0.709035218932E+03    0.17310E-06   -0.84200E-06  3855   0.206E-02
   1 F= -.70903522E+03 E0= -.70903522E+03  d E =-.431914E-48
  in kB     -11.51925    -9.48584    -9.62754    -0.00000    -0.00000    -0.42691
  largest force 45.4 meV/Å
point 4
DAV:  11    -0.709038890168E+03   -0.90992E-06   -0.14038E-05  4200   0.228E-02
   1 F= -.70903889E+03 E0= -.70903889E+03  d E =-.333245E-45
  in kB     -12.08743    -9.29827    -9.65221    -0.00000    -0.00000    -0.27999
  largest force 12.7 meV/Å
point 5
DAV:  14    -0.709039045995E+03   -0.40389E-07   -0.14083E-06  2790   0.135E-02
   1 F= -.70903905E+03 E0= -.70903905E+03  d E =-.879201E-45
  in kB     -12.15651    -9.51165   -10.17480    -0.00000    -0.00000    -0.23026
  largest force 8.0 meV/Å
point 6
DAV:  14    -0.709039005076E+03   -0.19679E-06   -0.21676E-06  2565   0.165E-02
   1 F= -.70903901E+03 E0= -.70903901E+03  d E =-.480713E-44
  in kB     -12.16708    -9.62084   -10.24294    -0.00000    -0.00000    -0.09818
  largest force 8.7 meV/Å
point 7
DAV:  14    -0.709039018822E+03   -0.12149E-06   -0.11309E-06  2565   0.901E-03
   1 F= -.70903902E+03 E0= -.70903902E+03  d E =-.388164E-44
  in kB     -12.09693    -9.39300    -9.93582    -0.00000    -0.00000    -0.19774
  largest force 7.1 meV/Å
point 8
DAV:  14    -0.709039024460E+03   -0.10535E-06   -0.93578E-07  2430   0.819E-03
   1 F= -.70903902E+03 E0= -.70903902E+03  d E =-.112619E-43
  in kB     -12.09880    -9.33212    -9.85925    -0.00000    -0.00000    -0.22442
  largest force 7.0 meV/Å
point 9
DAV:  14    -0.709039143603E+03   -0.15465E-06   -0.18330E-06  2475   0.130E-02
   1 F= -.70903914E+03 E0= -.70903914E+03  d E =-.583009E-43
  in kB     -12.14540    -9.48931   -10.07148    -0.00000    -0.00000    -0.16937
  largest force 14.4 meV/Å
point 10
DAV:  15    -0.708955209192E+03   -0.21298E-05   -0.21669E-05  4755   0.335E-02
   1 F= -.70895521E+03 E0= -.70895521E+03  d E =-.995407E-30
  in kB     -14.56311   -14.63292   -15.08184    -0.00000    -0.00000     1.18209
  largest force 196.7 meV/Å
point 11
DAV:  16    -0.709039034259E+03   -0.82513E-06   -0.12811E-05  4065   0.360E-02
   1 F= -.70903903E+03 E0= -.70903903E+03  d E =-.477861E-43
  in kB     -12.16813    -9.53114   -10.23270    -0.00000    -0.00000    -0.13113
  largest force 15.5 meV/Å
point 12
DAV:  14    -0.709039173135E+03   -0.89036E-07   -0.75448E-07  2655   0.771E-03
   1 F= -.70903917E+03 E0= -.70903917E+03  d E =-.502983E-43
  in kB     -12.15966    -9.54625   -10.17603    -0.00000    -0.00000    -0.16312
  largest force 4.0 meV/Å
point 13
DAV:  14    -0.709039173544E+03   -0.94660E-08   -0.16405E-07  2295   0.325E-03
   1 F= -.70903917E+03 E0= -.70903917E+03  d E =-.645373E-43
  in kB     -12.15892    -9.54099   -10.17751    -0.00000    -0.00000    -0.16030
  largest force 3.9 meV/Å
```

The last point's cell, positions and forces are:

```
  volume of cell :      946.51
      direct lattice vectors                 reciprocal lattice vectors
     8.642240300 -5.170026700 -0.002163800     0.057860218 -0.096711299  0.019367780
     8.642240300  5.170026700 -0.002163800     0.057860218  0.096711299  0.019367780
    -3.545792300  0.000000000 10.592866900     0.000023638 -0.000000000  0.094411062

 POSITION                                       TOTAL-FORCE (eV/Angst)
 -----------------------------------------------------------------------------------
     13.54797      0.10471      5.25396         0.000177      0.000532      0.000908
     10.77684      0.15521      7.19998        -0.000778      0.000032      0.000588
      4.58981     -0.33806      9.02482         0.002181     -0.001419      0.000358
      2.96185     -0.15521      3.38856         0.000778     -0.000032     -0.000588
      3.69795     -2.73537      4.15011         0.000364      0.000911     -0.000319
      3.68397     -2.84345      8.19113        -0.002279      0.000483      0.000434
     10.04074      2.73537      6.43843        -0.000364     -0.000911      0.000319
      6.03996     -2.59828      5.84963         0.001790     -0.000569      0.000946
      6.16392     -3.72299      3.24957         0.000395      0.000065      0.002584
      9.67415      1.77731      9.06668        -0.000255      0.000734     -0.003151
      7.57477      3.72299      7.33897        -0.000395     -0.000065     -0.002584
      8.69045     -1.87925      5.07950        -0.000768     -0.000716      0.001459
      1.18895      0.15521      8.68499         0.000778      0.000032     -0.000588
      1.96362      0.10471      0.03814        -0.000177      0.000532     -0.000908
     12.54974     -0.15521      1.90355        -0.000778     -0.000032      0.000588
      7.37599     -0.33806      6.86016        -0.002181     -0.001419     -0.000358
      8.28182     -2.84345      7.69384         0.002279      0.000483     -0.000434
     11.81364     -2.73537      1.14200        -0.000364      0.000911      0.000319
      5.92583     -2.59828     10.03534        -0.001790     -0.000569     -0.000946
      1.92505      2.73537      9.44654         0.000364     -0.000911     -0.000319
      2.29164      1.77731      6.81829         0.000255      0.000734      0.003151
      9.34766     -3.72299      2.04253        -0.000395      0.000065     -0.002584
      6.82114     -1.87925      0.21261         0.000768     -0.000716     -0.001459
      4.39103      3.72299      8.54600         0.000395     -0.000065      0.002584
      9.14888      0.33806      1.56372        -0.002181      0.001419     -0.000358
      6.36270      0.33806      3.72838         0.002181      0.001419      0.000358
      0.19072     -0.10471      5.33457        -0.000177     -0.000532     -0.000908
     11.77507     -0.10471     10.55040         0.000177     -0.000532      0.000908
      7.81285      2.59828      0.55320         0.001790      0.000569      0.000946
      7.69873      2.59828      4.73891        -0.001790      0.000569     -0.000946
      5.45687      2.84345      2.89470        -0.002279     -0.000483      0.000434
     10.05472      2.84345      2.39741         0.002279     -0.000483     -0.000434
      6.91755      1.87925     10.37593        -0.000768      0.000716      0.001459
      5.04824      1.87925      5.50904         0.000768      0.000716     -0.001459
     11.44705     -1.77731      3.77025        -0.000255     -0.000734     -0.003151
      4.06454     -1.77731      1.52186         0.000255     -0.000734      0.003151
      5.98290     -4.58748      7.94249        -0.000000     -0.001007     -0.000000
      5.98290      1.67762      7.94249        -0.000000     -0.000610      0.000000
      7.75579     -1.67762      2.64605        -0.000000      0.000610      0.000000
      7.75579      4.58748      2.64605        -0.000000      0.001007      0.000000
      5.21928     -3.59080      4.59142         0.000165      0.001018     -0.003759
     10.69037      1.69567      7.76263         0.002633      0.000943      0.002546
      4.34675     -1.86697      9.55567        -0.001479      0.002260      0.001552
      3.04831     -1.69567      2.82591        -0.002633     -0.000943     -0.002546
      1.27542      1.69567      8.12234        -0.002633      0.000943     -0.002546
     10.29230     -3.59080      0.70069        -0.000165      0.001018      0.003759
     12.46327     -1.69567      2.46620         0.002633     -0.000943      0.002546
      7.61905     -1.86697      6.32930         0.001479      0.002260     -0.001552
      9.39194      1.86697      1.03287         0.001479     -0.002260     -0.001552
      6.11964      1.86697      4.25924        -0.001479     -0.002260      0.001552
      8.51940      3.59080      5.99712        -0.000165     -0.001018      0.003759
      3.44639      3.59080      9.88785         0.000165     -0.001018     -0.003759
      9.95729      0.56671      4.40241        -0.001160     -0.000528     -0.000849
      3.78140     -0.56671      6.18613         0.001160      0.000528      0.000849
      8.18439     -0.56671      9.69884        -0.001160      0.000528     -0.000849
      5.55430      0.56671      0.88970         0.001160     -0.000528      0.000849
     12.17999     -1.52025      6.18563         0.002399     -0.001439      0.000342
      1.55870      1.52025      4.40291        -0.002399      0.001439     -0.000342
     -0.21420     -1.52025      9.69934        -0.002399     -0.001439     -0.000342
     13.95289      1.52025      0.88920         0.002399      0.001439      0.000342
 -----------------------------------------------------------------------------------
    total drift:                                0.000000     -0.000000     -0.000000
```

Strain 1 reversed is ε₁ = −1%.

```
point 1
DAV:  16    -0.709005660135E+03   -0.29321E-05   -0.23902E-05  4365   0.264E-02
   1 F= -.70900566E+03 E0= -.70900566E+03  d E =-.144615E-17
  in kB      10.36785     1.94102     4.47290    -0.00000     0.00000    -1.01570
  largest force 278.6 meV/Å
point 2
DAV:  12    -0.709028795485E+03    0.72250E-07   -0.15160E-05  3990   0.383E-02
   1 F= -.70902880E+03 E0= -.70902880E+03  d E =-.439011E-44
  in kB       0.00391    -3.10166    -1.59390     0.00000    -0.00000     0.20018
  largest force 54.6 meV/Å
point 3
DAV:  14    -0.709018068016E+03   -0.14274E-05   -0.83421E-06  3645   0.225E-02
   1 F= -.70901807E+03 E0= -.70901807E+03  d E =-.276304E-35
  in kB      -2.26423    -2.56255    -3.13806     0.00000    -0.00000     0.29869
  largest force 104.8 meV/Å
point 4
DAV:  13    -0.709033876919E+03   -0.18886E-05   -0.14765E-05  4170   0.242E-02
   1 F= -.70903388E+03 E0= -.70903388E+03  d E =-.177850E-39
  in kB       0.49768    -2.44707    -2.06324    -0.00000    -0.00000     0.32139
  largest force 20.2 meV/Å
point 5
DAV:  14    -0.709034184248E+03   -0.17795E-06   -0.17801E-06  2925   0.142E-02
   1 F= -.70903418E+03 E0= -.70903418E+03  d E =-.270843E-37
  in kB       0.42999    -1.87646    -1.27420     0.00000    -0.00000     0.08948
  largest force 13.7 meV/Å
point 6
DAV:  14    -0.709034483129E+03   -0.36830E-06   -0.15946E-06  2745   0.131E-02
   1 F= -.70903448E+03 E0= -.70903448E+03  d E =-.724769E-36
  in kB       0.27599    -2.27821    -1.63605     0.00000    -0.00000     0.19157
  largest force 11.6 meV/Å
point 7
DAV:  14    -0.709034726269E+03   -0.15368E-06   -0.13279E-06  2655   0.119E-02
   1 F= -.70903473E+03 E0= -.70903473E+03  d E =-.202382E-35
  in kB       0.28533    -2.58151    -1.97745     0.00000    -0.00000     0.19432
  largest force 10.4 meV/Å
point 8
DAV:  14    -0.709034786387E+03   -0.90229E-07   -0.11162E-06  2430   0.109E-02
   1 F= -.70903479E+03 E0= -.70903479E+03  d E =-.289942E-34
  in kB       0.37283    -2.37566    -1.73857     0.00000    -0.00000     0.20069
  largest force 11.1 meV/Å
point 9
DAV:  14    -0.709034780919E+03   -0.17345E-06   -0.18151E-06  2430   0.122E-02
   1 F= -.70903478E+03 E0= -.70903478E+03  d E =-.105913E-33
  in kB       0.34441    -2.22563    -1.57257     0.00000    -0.00000     0.17148
  largest force 9.1 meV/Å
point 10
DAV:  14    -0.709034635268E+03   -0.11861E-06   -0.12209E-06  2430   0.959E-03
   1 F= -.70903464E+03 E0= -.70903464E+03  d E =-.954852E-34
  in kB       0.28525    -2.23099    -1.62873     0.00000    -0.00000     0.14966
  largest force 6.2 meV/Å
point 11
DAV:  14    -0.709034732686E+03   -0.83783E-07   -0.10093E-06  2430   0.857E-03
   1 F= -.70903473E+03 E0= -.70903473E+03  d E =-.196492E-33
  in kB       0.29812    -2.34764    -1.73620     0.00000    -0.00000     0.17130
  largest force 11.4 meV/Å
point 12
DAV:  14    -0.709034756149E+03   -0.15564E-06   -0.16049E-06  2430   0.104E-02
   1 F= -.70903476E+03 E0= -.70903476E+03  d E =-.107161E-32
  in kB       0.33544    -2.44004    -1.78995     0.00000    -0.00000     0.17832
  largest force 9.1 meV/Å
point 13
DAV:  14    -0.709034119597E+03   -0.21935E-06   -0.20798E-06  2745   0.146E-02
   1 F= -.70903412E+03 E0= -.70903412E+03  d E =-.642009E-32
  in kB       0.39976    -2.51823    -1.77958     0.00000    -0.00000     0.22125
  largest force 16.2 meV/Å
point 14
DAV:  14    -0.709034756494E+03   -0.17145E-06   -0.13684E-06  2520   0.130E-02
   1 F= -.70903476E+03 E0= -.70903476E+03  d E =-.280546E-32
  in kB       0.34181    -2.38696    -1.70890     0.00000    -0.00000     0.19160
  largest force 6.3 meV/Å
point 15
DAV:  14    -0.709034800793E+03   -0.51121E-07   -0.52544E-07  2250   0.648E-03
   1 F= -.70903480E+03 E0= -.70903480E+03  d E =-.255840E-32
  in kB       0.34998    -2.32487    -1.67951     0.00000    -0.00000     0.18746
  largest force 5.1 meV/Å
point 16
DAV:  16    -0.709034797282E+03   -0.26189E-05   -0.21481E-05  4485   0.252E-02
   1 F= -.70903480E+03 E0= -.70903480E+03  d E =-.101488E-70
  in kB       0.32591    -2.35084    -1.70830     0.00000    -0.00000     0.18794
  largest force 4.9 meV/Å
point 17
DAV:   8    -0.709034695574E+03   -0.12702E-05   -0.10039E-05  3705   0.390E-02
   1 F= -.70903470E+03 E0= -.70903470E+03  d E =-.164515E-49
  in kB       0.39765    -2.26864    -1.63068     0.00000    -0.00000     0.18980
  largest force 6.1 meV/Å
point 18
DAV:   8    -0.709034831569E+03   -0.20456E-05   -0.58875E-06  3285   0.356E-02
   1 F= -.70903483E+03 E0= -.70903483E+03  d E =-.661005E-42
  in kB       0.37174    -2.33267    -1.74979     0.00000    -0.00000     0.19862
  largest force 12.4 meV/Å
point 19
DAV:   9    -0.709034696603E+03    0.11117E-05   -0.97247E-06  3600   0.361E-02
   1 F= -.70903470E+03 E0= -.70903470E+03  d E =-.132802E-39
  in kB       0.27892    -2.32005    -1.56251     0.00000    -0.00000     0.12238
  largest force 11.0 meV/Å
point 20
DAV:  14    -0.709034778468E+03   -0.18862E-06   -0.19720E-06  2430   0.151E-02
   1 F= -.70903478E+03 E0= -.70903478E+03  d E =-.268955E-37
  in kB       0.32476    -2.38467    -1.67247     0.00000    -0.00000     0.19927
  largest force 14.8 meV/Å
point 21
DAV:  14    -0.709032746497E+03   -0.34307E-06   -0.19062E-06  2970   0.145E-02
   1 F= -.70903275E+03 E0= -.70903275E+03  d E =-.692875E-37
  in kB       0.40889    -2.44658    -2.03860     0.00000    -0.00000     0.29968
  largest force 15.9 meV/Å
point 22
DAV:  14    -0.709034714440E+03   -0.10572E-06   -0.24701E-06  2925   0.157E-02
   1 F= -.70903471E+03 E0= -.70903471E+03  d E =-.492455E-35
  in kB       0.32461    -2.36341    -1.78095     0.00000    -0.00000     0.21786
  largest force 14.9 meV/Å
point 23
DAV:  14    -0.709034788540E+03   -0.59554E-07   -0.77501E-07  2430   0.815E-03
   1 F= -.70903479E+03 E0= -.70903479E+03  d E =-.145458E-34
  in kB       0.36024    -2.34811    -1.80715     0.00000    -0.00000     0.18920
  largest force 4.0 meV/Å
point 24
DAV:  14    -0.709034760559E+03   -0.16738E-06   -0.12277E-06  2430   0.109E-02
   1 F= -.70903476E+03 E0= -.70903476E+03  d E =-.681866E-34
  in kB       0.32228    -2.43151    -1.72891     0.00000    -0.00000     0.19074
  largest force 9.7 meV/Å
point 25
DAV:  14    -0.709034754221E+03   -0.72374E-07   -0.12059E-06  2205   0.988E-03
   1 F= -.70903475E+03 E0= -.70903475E+03  d E =-.198374E-33
  in kB       0.27081    -2.40162    -1.67825     0.00000    -0.00000     0.19492
  largest force 9.5 meV/Å
point 26
DAV:  14    -0.709034565560E+03   -0.10940E-06   -0.13181E-06  2565   0.109E-02
   1 F= -.70903457E+03 E0= -.70903457E+03  d E =-.294508E-33
  in kB       0.30005    -2.19636    -1.57538     0.00000    -0.00000     0.18606
  largest force 10.0 meV/Å
point 27
DAV:  14    -0.709034824957E+03   -0.13156E-06   -0.13218E-06  2430   0.976E-03
   1 F= -.70903482E+03 E0= -.70903482E+03  d E =-.273428E-33
  in kB       0.33044    -2.33525    -1.70982     0.00000    -0.00000     0.18529
  largest force 5.7 meV/Å
point 28
DAV:  14    -0.709034825632E+03   -0.76907E-08   -0.19027E-07  2160   0.367E-03
   1 F= -.70903483E+03 E0= -.70903483E+03  d E =-.370691E-33
  in kB       0.34239    -2.31896    -1.70062     0.00000    -0.00000     0.18938
  largest force 3.1 meV/Å
```

The last point's cell, positions and forces are:

```
  volume of cell :      927.77
      direct lattice vectors                 reciprocal lattice vectors
     8.471106900 -5.170026700 -0.002163800     0.059029111 -0.096711299  0.019367779
     8.471106900  5.170026700 -0.002163800     0.059029111  0.096711299  0.019367779
    -3.475578500  0.000000000 10.592866900     0.000024116 -0.000000000  0.094411062

 POSITION                                       TOTAL-FORCE (eV/Angst)
 -----------------------------------------------------------------------------------
     13.29079      0.07203      5.23250         0.000715     -0.000082     -0.000665
     10.56310      0.14638      7.17217        -0.000010      0.000145     -0.000225
      4.51679     -0.33221      9.03946        -0.002125      0.001066     -0.000386
      2.90354     -0.14638      3.41637         0.000010     -0.000145      0.000225
      3.60032     -2.75156      4.15771         0.000846     -0.000565     -0.000736
      3.63149     -2.84685      8.18633        -0.000605      0.000184      0.000331
      9.86632      2.75156      6.43083        -0.000846      0.000565      0.000736
      5.90407     -2.60997      5.84916        -0.000607      0.000504     -0.000474
      6.06169     -3.72473      3.24352         0.001131      0.000373      0.000894
      9.45223      1.75749      9.03897        -0.000558      0.000602      0.000726
      7.40494      3.72473      7.34502        -0.001131     -0.000373     -0.000894
      8.54445     -1.87984      5.08321        -0.000000      0.000484      0.000591
      1.16575      0.14638      8.71280         0.000010      0.000145      0.000225
      1.91364      0.07203      0.05961        -0.000715     -0.000082      0.000665
     12.30089     -0.14638      1.87574        -0.000010     -0.000145     -0.000225
      7.21205     -0.33221      6.84551         0.002125      0.001066      0.000386
      8.09736     -2.84685      7.69864         0.000605      0.000184     -0.000331
     11.60411     -2.75156      1.13439        -0.000846     -0.000565      0.000736
      5.82477     -2.60997     10.03581         0.000607      0.000504      0.000474
      1.86253      2.75156      9.45415         0.000846      0.000565     -0.000736
      2.27661      1.75749      6.84600         0.000558      0.000602     -0.000726
      9.14273     -3.72473      2.04858        -0.001131      0.000373     -0.000894
      6.65997     -1.87984      0.20889         0.000000      0.000484     -0.000591
      4.32391      3.72473      8.53996         0.001131     -0.000373      0.000894
      8.94984      0.33221      1.54908         0.002125     -0.001066      0.000386
      6.25458      0.33221      3.74303        -0.002125     -0.001066     -0.000386
      0.17585     -0.07203      5.35604        -0.000715      0.000082      0.000665
     11.55300     -0.07203     10.52893         0.000715      0.000082     -0.000665
      7.64186      2.60997      0.55273        -0.000607     -0.000504     -0.000474
      7.56256      2.60997      4.73938         0.000607     -0.000504      0.000474
      5.36928      2.84685      2.88990        -0.000605     -0.000184      0.000331
      9.83515      2.84685      2.40221         0.000605     -0.000184     -0.000331
      6.80666      1.87984     10.37965        -0.000000     -0.000484      0.000591
      4.92218      1.87984      5.50533         0.000000     -0.000484     -0.000591
     11.19002     -1.75749      3.74254        -0.000558     -0.000602      0.000726
      4.01440     -1.75749      1.54957         0.000558     -0.000602     -0.000726
      5.86442     -4.57702      7.94249         0.000000      0.000750      0.000000
      5.86442      1.67570      7.94249        -0.000000      0.000315     -0.000000
      7.60221     -1.67570      2.64605         0.000000     -0.000315     -0.000000
      7.60221      4.57702      2.64605         0.000000     -0.000750     -0.000000
      5.11699     -3.61416      4.58401        -0.002198     -0.002038      0.000555
     10.47840      1.68396      7.74601        -0.000158     -0.001662     -0.000821
      4.26062     -1.86352      9.55803         0.000699     -0.001838      0.000579
      2.98823     -1.68396      2.84253         0.000158      0.001662      0.000821
      1.25044      1.68396      8.13896         0.000158     -0.001662      0.000821
     10.08744     -3.61416      0.70809         0.002198     -0.002038     -0.000555
     12.21619     -1.68396      2.44958        -0.000158      0.001662     -0.000821
      7.46823     -1.86352      6.32694        -0.000699     -0.001838     -0.000579
      9.20602      1.86352      1.03051        -0.000699      0.001838     -0.000579
      5.99841      1.86352      4.26160         0.000699      0.001838      0.000579
      8.34965      3.61416      6.00453         0.002198      0.002038     -0.000555
      3.37920      3.61416      9.88044        -0.002198      0.002038      0.000555
      9.72622      0.58192      4.39530        -0.000350     -0.000208      0.000315
      3.74042     -0.58192      6.19324         0.000350      0.000208     -0.000315
      7.98843     -0.58192      9.69174        -0.000350      0.000208      0.000315
      5.47821      0.58192      0.89680         0.000350     -0.000208     -0.000315
     11.92169     -1.52488      6.17701         0.000542      0.001937     -0.002212
      1.54495      1.52488      4.41153        -0.000542     -0.001937      0.002212
     -0.19284     -1.52488      9.70796        -0.000542      0.001937      0.002212
     13.65948      1.52488      0.88058         0.000542     -0.001937     -0.002212
 -----------------------------------------------------------------------------------
    total drift:                                0.000000      0.000000     -0.000000
```

Strain 2 is ε₂ = 1%.

```
point 1
DAV:  17    -0.708985971666E+03   -0.11768E-05   -0.17487E-05  4275   0.232E-02
   1 F= -.70898597E+03 E0= -.70898597E+03  d E =-.240461E-66
  in kB     -13.63180   -30.03393   -14.19175    -0.00000     0.00000     0.58721
  largest force 561.9 meV/Å
point 2
DAV:  12    -0.709035083965E+03   -0.10288E-05   -0.22299E-05  4755   0.443E-02
   1 F= -.70903508E+03 E0= -.70903508E+03  d E =-.551227E-61
  in kB      -9.59281   -12.23385    -8.28784    -0.00000     0.00000     0.62562
  largest force 71.7 meV/Å
point 3
DAV:  15    -0.709022869264E+03   -0.24943E-05   -0.27237E-05  4905   0.295E-02
   1 F= -.70902287E+03 E0= -.70902287E+03  d E =-.115531E-60
  in kB      -8.66830    -8.46125    -8.98237    -0.00000     0.00000     1.28528
  largest force 156.3 meV/Å
point 4
DAV:  14    -0.709039732661E+03    0.25880E-06   -0.10047E-05  3585   0.278E-02
   1 F= -.70903973E+03 E0= -.70903973E+03  d E =-.313530E-51
  in kB      -9.40429   -11.38394    -8.58966    -0.00000     0.00000     0.79883
  largest force 17.0 meV/Å
point 5
DAV:  14    -0.709040129329E+03   -0.21635E-06   -0.19669E-06  2970   0.153E-02
   1 F= -.70904013E+03 E0= -.70904013E+03  d E =-.458338E-51
  in kB      -9.48048   -11.68809    -9.08584    -0.00000     0.00000     1.00961
  largest force 4.4 meV/Å
point 6
DAV:  14    -0.709040242879E+03   -0.67259E-07   -0.80356E-07  2430   0.778E-03
   1 F= -.70904024E+03 E0= -.70904024E+03  d E =-.930592E-50
  in kB      -9.45486   -11.72656    -9.07149    -0.00000     0.00000     0.99723
  largest force 4.2 meV/Å
point 7
DAV:  14    -0.709040223712E+03   -0.21621E-06   -0.18914E-06  2565   0.142E-02
   1 F= -.70904022E+03 E0= -.70904022E+03  d E =-.341752E-48
  in kB      -9.42712   -11.68046    -8.85387    -0.00000     0.00000     0.96480
  largest force 8.3 meV/Å
point 8
DAV:  14    -0.709040089075E+03   -0.12507E-06   -0.14062E-06  2430   0.118E-02
   1 F= -.70904009E+03 E0= -.70904009E+03  d E =-.138455E-47
  in kB      -9.43883   -11.58052    -8.74308    -0.00000     0.00000     0.91463
  largest force 8.0 meV/Å
point 9
DAV:  14    -0.709040271822E+03   -0.16190E-06   -0.15370E-06  2430   0.108E-02
   1 F= -.70904027E+03 E0= -.70904027E+03  d E =-.503053E-48
  in kB      -9.46032   -11.58265    -8.89582    -0.00000     0.00000     0.94069
  largest force 8.1 meV/Å
point 10
DAV:  14    -0.709039624958E+03   -0.55081E-06   -0.28193E-06  2835   0.169E-02
   1 F= -.70903962E+03 E0= -.70903962E+03  d E =-.715701E-48
  in kB      -9.52356   -11.81782    -9.20135    -0.00000     0.00000     1.03717
  largest force 11.5 meV/Å
point 11
DAV:  14    -0.709040308157E+03   -0.22137E-06   -0.15250E-06  2700   0.108E-02
   1 F= -.70904031E+03 E0= -.70904031E+03  d E =-.300381E-47
  in kB      -9.48659   -11.69208    -8.99863    -0.00000     0.00000     0.96750
  largest force 12.7 meV/Å
point 12
DAV:  14    -0.709040316413E+03   -0.65142E-07   -0.67203E-07  2340   0.819E-03
   1 F= -.70904032E+03 E0= -.70904032E+03  d E =-.101154E-46
  in kB      -9.48270   -11.69682    -8.98570    -0.00000     0.00000     0.97739
  largest force 4.5 meV/Å
point 13
DAV:  14    -0.709040316757E+03   -0.12791E-07   -0.14633E-07  2160   0.313E-03
   1 F= -.70904032E+03 E0= -.70904032E+03  d E =-.156685E-46
  in kB      -9.47266   -11.69011    -8.97622    -0.00000     0.00000     0.97624
  largest force 3.0 meV/Å
```

The last point's cell, positions and forces are:

```
  volume of cell :      946.51
      direct lattice vectors                 reciprocal lattice vectors
     8.556673600 -5.221727000 -0.002163800     0.058438820 -0.095753761  0.019367780
     8.556673600  5.221727000 -0.002163800     0.058438820  0.095753761  0.019367780
    -3.510685400 -0.000000000 10.592866900     0.000023875  0.000000000  0.094411062

 POSITION                                       TOTAL-FORCE (eV/Angst)
 -----------------------------------------------------------------------------------
     13.39695      0.11308      5.24095         0.000849      0.001033     -0.000220
     10.67553      0.17004      7.19640        -0.000725     -0.000619     -0.000651
      4.56898     -0.36190      9.02690         0.000698     -0.000351     -0.000633
      2.92713     -0.17004      3.39214         0.000725      0.000619      0.000651
      3.65020     -2.76115      4.14711        -0.000611     -0.000202      0.000581
      3.65892     -2.87217      8.19244        -0.000549     -0.000651     -0.000293
      9.95246      2.76115      6.44143         0.000611      0.000202     -0.000581
      5.97027     -2.63669      5.84506         0.000292      0.000234     -0.000348
      6.11037     -3.75983      3.24538        -0.000461      0.000708      0.000991
      9.56357      1.79096      9.06076        -0.000625     -0.000590      0.000095
      7.49229      3.75983      7.34316         0.000461     -0.000708     -0.000991
      8.61345     -1.89613      5.08341         0.000266      0.002222      0.000231
      1.17179      0.17004      8.68858         0.000725     -0.000619      0.000651
      1.96106      0.11308      0.05115        -0.000849      0.001033      0.000220
     12.43088     -0.17004      1.89996        -0.000725      0.000619     -0.000651
      7.27834     -0.36190      6.85807        -0.000698     -0.000351      0.000633
      8.18840     -2.87217      7.69253         0.000549     -0.000651      0.000293
     11.70780     -2.76115      1.14499         0.000611     -0.000202     -0.000581
      5.87705     -2.63669     10.03991        -0.000292      0.000234      0.000348
      1.89486      2.76115      9.44355        -0.000611      0.000202      0.000581
      2.28374      1.79096      6.82422         0.000625     -0.000590     -0.000095
      9.24764     -3.75983      2.04673         0.000461      0.000708     -0.000991
      6.74455     -1.89613      0.20870        -0.000266      0.002222     -0.000231
      4.35502      3.75983      8.54181        -0.000461     -0.000708      0.000991
      9.03369      0.36190      1.56164        -0.000698      0.000351      0.000633
      6.32432      0.36190      3.73046         0.000698      0.000351     -0.000633
      0.20571     -0.11308      5.34758        -0.000849     -0.001033      0.000220
     11.64161     -0.11308     10.53739         0.000849     -0.001033     -0.000220
      7.72561      2.63669      0.54863         0.000292     -0.000234     -0.000348
      7.63239      2.63669      4.74348        -0.000292     -0.000234      0.000348
      5.41427      2.87217      2.89601        -0.000549      0.000651     -0.000293
      9.94374      2.87217      2.39610         0.000549      0.000651      0.000293
      6.85811      1.89613     10.37984         0.000266     -0.002222      0.000231
      4.98921      1.89613      5.50513        -0.000266     -0.002222     -0.000231
     11.31892     -1.79096      3.76432        -0.000625      0.000590      0.000095
      4.03909     -1.79096      1.52778         0.000625      0.000590     -0.000095
      5.92366     -4.63430      7.94249        -0.000000      0.000621     -0.000000
      5.92366      1.68975      7.94249         0.000000      0.000393     -0.000000
      7.67900     -1.68975      2.64605         0.000000     -0.000393      0.000000
      7.67900      4.63430      2.64605         0.000000     -0.000621      0.000000
      5.16124     -3.63250      4.58443        -0.001706     -0.001329     -0.000310
     10.58612      1.70969      7.76197         0.000223      0.001661      0.001338
      4.30999     -1.88935      9.55614         0.001643     -0.002391      0.000652
      3.01654     -1.70969      2.82657        -0.000223     -0.001661     -0.001338
      1.26120      1.70969      8.12300        -0.000223      0.001661     -0.001338
     10.19676     -3.63250      0.70768         0.001706     -0.001329      0.000310
     12.34147     -1.70969      2.46554         0.000223     -0.001661      0.001338
      7.53733     -1.88935      6.32883        -0.001643     -0.002391     -0.000652
      9.29268      1.88935      1.03240        -0.001643      0.002391     -0.000652
      6.06533      1.88935      4.25971         0.001643      0.002391      0.000652
      8.44142      3.63250      6.00411         0.001706      0.001329      0.000310
      3.40590      3.63250      9.88086        -0.001706      0.001329     -0.000310
      9.84663      0.57709      4.40182         0.000273      0.000728      0.001079
      3.75604     -0.57709      6.18672        -0.000273     -0.000728     -0.001079
      8.09128     -0.57709      9.69825         0.000273     -0.000728      0.001079
      5.51138      0.57709      0.89028        -0.000273      0.000728     -0.001079
     12.05299     -1.53433      6.18205        -0.001957      0.000297     -0.002151
      1.54967      1.53433      4.40649         0.001957     -0.000297      0.002151
     -0.20567     -1.53433      9.70293         0.001957      0.000297      0.002151
     13.80833      1.53433      0.88561        -0.001957     -0.000297     -0.002151
 -----------------------------------------------------------------------------------
    total drift:                                0.000000      0.000000      0.000000
```

Strain 2 reversed is ε₂ = −1%.

```
point 1
DAV:  17    -0.708978006506E+03   -0.13776E-05   -0.13714E-05  4050   0.220E-02
   1 F= -.70897801E+03 E0= -.70897801E+03  d E =-.123326E-59
  in kB       1.86793    19.43192     2.85530    -0.00000     0.00000    -0.67222
  largest force 603.5 meV/Å
point 2
DAV:  16    -0.709006399185E+03    0.21712E-06   -0.57437E-06  3240   0.225E-02
   1 F= -.70900640E+03 E0= -.70900640E+03  d E =-.269217E-32
  in kB      -3.86077    -2.56007    -5.79798     0.00000    -0.00000     0.09524
  largest force 113.2 meV/Å
point 3
DAV:  16    -0.708987207133E+03   -0.33373E-06   -0.11506E-05  3900   0.266E-02
   1 F= -.70898721E+03 E0= -.70898721E+03  d E =-.177514E-19
  in kB      -4.46798    -8.86185    -4.97937    -0.00000    -0.00000    -1.67189
  largest force 328.2 meV/Å
point 4
DAV:  16    -0.709030454970E+03   -0.66589E-06   -0.87627E-06  3510   0.219E-02
   1 F= -.70903045E+03 E0= -.70903045E+03  d E =-.225155E-30
  in kB      -1.97681     0.48137    -3.08791    -0.00000    -0.00000    -0.84723
  largest force 39.1 meV/Å
point 5
DAV:  14    -0.709033554662E+03    0.68823E-07   -0.30243E-06  2970   0.175E-02
   1 F= -.70903355E+03 E0= -.70903355E+03  d E =-.409594E-26
  in kB      -2.21400    -0.48301    -2.95815    -0.00000    -0.00000    -0.96133
  largest force 25.4 meV/Å
point 6
DAV:  14    -0.709033731090E+03   -0.18913E-06   -0.32214E-06  3015   0.168E-02
   1 F= -.70903373E+03 E0= -.70903373E+03  d E =-.221503E-28
  in kB      -2.37561    -0.56445    -2.92314    -0.00000    -0.00000    -1.10747
  largest force 24.5 meV/Å
point 7
DAV:  14    -0.709034555336E+03    0.59188E-06   -0.27643E-06  2925   0.214E-02
   1 F= -.70903456E+03 E0= -.70903456E+03  d E =-.165513E-27
  in kB      -2.26872    -0.02844    -2.85356    -0.00000    -0.00000    -0.95003
  largest force 13.2 meV/Å
point 8
DAV:  14    -0.709034277424E+03    0.19696E-07   -0.19058E-06  2970   0.139E-02
   1 F= -.70903428E+03 E0= -.70903428E+03  d E =-.651772E-27
  in kB      -2.29814     0.14342    -2.99700    -0.00000    -0.00000    -1.08689
  largest force 19.7 meV/Å
point 9
DAV:  14    -0.709034809898E+03   -0.15362E-06   -0.17324E-06  2925   0.147E-02
   1 F= -.70903481E+03 E0= -.70903481E+03  d E =-.610128E-27
  in kB      -2.31841    -0.11078    -2.87763    -0.00000    -0.00000    -1.03252
  largest force 8.1 meV/Å
point 10
DAV:  14    -0.709034730175E+03   -0.73349E-07   -0.10186E-06  2430   0.919E-03
   1 F= -.70903473E+03 E0= -.70903473E+03  d E =-.846227E-27
  in kB      -2.31312    -0.11747    -2.86453    -0.00000    -0.00000    -1.04884
  largest force 6.6 meV/Å
point 11
DAV:  14    -0.709034732057E+03   -0.12606E-06   -0.12385E-06  2430   0.994E-03
   1 F= -.70903473E+03 E0= -.70903473E+03  d E =-.140828E-26
  in kB      -2.28687    -0.14028    -2.96632    -0.00000    -0.00000    -1.00949
  largest force 9.5 meV/Å
point 12
DAV:  14    -0.709034528639E+03   -0.13306E-06   -0.12405E-06  2430   0.116E-02
   1 F= -.70903453E+03 E0= -.70903453E+03  d E =-.275759E-26
  in kB      -2.20653    -0.06053    -3.07702    -0.00000    -0.00000    -0.93716
  largest force 9.2 meV/Å
point 13
DAV:  14    -0.709034805342E+03   -0.10787E-06   -0.11971E-06  2385   0.949E-03
   1 F= -.70903481E+03 E0= -.70903481E+03  d E =-.265381E-26
  in kB      -2.28327    -0.08367    -2.97293    -0.00000    -0.00000    -0.98036
  largest force 8.5 meV/Å
point 14
DAV:  14    -0.709034798652E+03   -0.34299E-07   -0.78967E-07  2295   0.871E-03
   1 F= -.70903480E+03 E0= -.70903480E+03  d E =-.383048E-26
  in kB      -2.29858    -0.00460    -2.95311    -0.00000    -0.00000    -0.95575
  largest force 11.4 meV/Å
point 15
DAV:  14    -0.709034851914E+03   -0.15665E-07   -0.56922E-07  2160   0.758E-03
   1 F= -.70903485E+03 E0= -.70903485E+03  d E =-.493522E-26
  in kB      -2.28058    -0.07498    -2.92798    -0.00000    -0.00000    -0.98965
  largest force 4.1 meV/Å
point 16
DAV:  14    -0.709034852153E+03   -0.72469E-08   -0.76891E-08  2160   0.285E-03
   1 F= -.70903485E+03 E0= -.70903485E+03  d E =-.575250E-26
  in kB      -2.28943    -0.08721    -2.93963    -0.00000    -0.00000    -0.98809
  largest force 2.6 meV/Å
```

The last point's cell, positions and forces are:

```
  volume of cell :      927.77
      direct lattice vectors                 reciprocal lattice vectors
     8.556673600 -5.118326400 -0.002163800     0.058438820 -0.097688182  0.019367780
     8.556673600  5.118326400 -0.002163800     0.058438820  0.097688182  0.019367780
    -3.510685400  0.000000000 10.592866900     0.000023875 -0.000000000  0.094411062

 POSITION                                       TOTAL-FORCE (eV/Angst)
 -----------------------------------------------------------------------------------
     13.44331      0.06536      5.24568         0.000408     -0.000390      0.000048
     10.66417      0.13187      7.17822        -0.000474     -0.000900     -0.000616
      4.53467     -0.30711      9.03843         0.000762      0.000035      0.000021
      2.93849     -0.13187      3.41032         0.000474      0.000900      0.000616
      3.64824     -2.72595      4.15914         0.000088     -0.000021     -0.000628
      3.65714     -2.81795      8.18618         0.000181     -0.000149      0.000407
      9.95442      2.72595      6.42940        -0.000088      0.000021      0.000628
      5.97265     -2.56890      5.85334         0.000189      0.000093      0.000050
      6.11677     -3.68724      3.24758         0.000650      0.000020      0.000100
      9.56384      1.74500      9.04745         0.000142      0.000073      0.000729
      7.48589      3.68724      7.34096        -0.000650     -0.000020     -0.000100
      8.62086     -1.86409      5.07790        -0.000141      0.000983      0.000281
      1.18315      0.13187      8.70675         0.000474     -0.000900      0.000616
      1.91470      0.06536      0.04643        -0.000408     -0.000390     -0.000048
     12.41951     -0.13187      1.88179        -0.000474      0.000900     -0.000616
      7.31265     -0.30711      6.84654        -0.000762      0.000035     -0.000021
      8.19018     -2.81795      7.69880        -0.000181     -0.000149     -0.000407
     11.70976     -2.72595      1.13296        -0.000088     -0.000021      0.000628
      5.87467     -2.56890     10.03163        -0.000189      0.000093     -0.000050
      1.89290      2.72595      9.45557         0.000088      0.000021     -0.000628
      2.28348      1.74500      6.83752        -0.000142      0.000073     -0.000729
      9.24123     -3.68724      2.04453        -0.000650      0.000020     -0.000100
      6.73715     -1.86409      0.21421         0.000141      0.000983     -0.000281
      4.36143      3.68724      8.54401         0.000650     -0.000020      0.000100
      9.06799      0.30711      1.55011        -0.000762     -0.000035     -0.000021
      6.29001      0.30711      3.74200         0.000762     -0.000035      0.000021
      0.15935     -0.06536      5.34286        -0.000408      0.000390     -0.000048
     11.68797     -0.06536     10.54211         0.000408      0.000390      0.000048
      7.72799      2.56890      0.55691         0.000189     -0.000093      0.000050
      7.63001      2.56890      4.73520        -0.000189     -0.000093     -0.000050
      5.41248      2.81795      2.88974         0.000181      0.000149      0.000407
      9.94552      2.81795      2.40236        -0.000181      0.000149     -0.000407
      6.86552      1.86409     10.37433        -0.000141     -0.000983      0.000281
      4.98180      1.86409      5.51064         0.000141     -0.000983     -0.000281
     11.31919     -1.74500      3.75101         0.000142     -0.000073      0.000729
      4.03882     -1.74500      1.54109        -0.000142     -0.000073     -0.000729
      5.92366     -4.52886      7.94249         0.000000     -0.000060     -0.000000
      5.92366      1.66173      7.94249         0.000000     -0.000245     -0.000000
      7.67900     -1.66173      2.64605        -0.000000      0.000245      0.000000
      7.67900      4.52886      2.64605        -0.000000      0.000060      0.000000
      5.17562     -3.57112      4.59020        -0.000051      0.000593      0.000663
     10.58299      1.67043      7.74871         0.000333      0.001202     -0.000524
      4.29745     -1.84026      9.55871        -0.001074     -0.000421      0.000018
      3.01967     -1.67043      2.83983        -0.000333     -0.001202      0.000524
      1.26433      1.67043      8.13626        -0.000333      0.001202      0.000524
     10.18239     -3.57112      0.70190         0.000051      0.000593     -0.000663
     12.33834     -1.67043      2.45228         0.000333     -0.001202     -0.000524
      7.54987     -1.84026      6.32626         0.001074     -0.000421     -0.000018
      9.30521      1.84026      1.02983         0.001074      0.000421     -0.000018
      6.05280      1.84026      4.26228        -0.001074      0.000421      0.000018
      8.42704      3.57112      5.99834         0.000051     -0.000593     -0.000663
      3.42028      3.57112      9.88664        -0.000051     -0.000593      0.000663
      9.83787      0.57210      4.39664        -0.001424      0.000327     -0.000380
      3.76479     -0.57210      6.19190         0.001424     -0.000327      0.000380
      8.08253     -0.57210      9.69307        -0.001424     -0.000327     -0.000380
      5.52013      0.57210      0.89547         0.001424      0.000327      0.000380
     12.05057     -1.50826      6.18117        -0.001626     -0.001821     -0.000804
      1.55209      1.50826      4.40737         0.001626      0.001821      0.000804
     -0.20325     -1.50826      9.70380         0.001626     -0.001821      0.000804
     13.80592      1.50826      0.88474        -0.001626      0.001821     -0.000804
 -----------------------------------------------------------------------------------
    total drift:                               -0.000000      0.000000     -0.000000
```

Strain 3 is ε₃ = 1%, ε₄ = 1.5%.

```
point 1
DAV:  16    -0.708955629271E+03   -0.23483E-05   -0.26996E-05  6090   0.284E-02
   1 F= -.70895563E+03 E0= -.70895563E+03  d E =-.105841E-45
  in kB     -15.86222   -14.12853   -25.32626    -0.45140   -10.08408     3.38790
  largest force 579.9 meV/Å
point 2
DAV:  14    -0.709013266258E+03    0.24344E-05   -0.26501E-05  6150   0.380E-02
   1 F= -.70901327E+03 E0= -.70901327E+03  d E =-.331273E-40
  in kB     -10.89215    -8.63383   -11.69558     0.77005    -2.38987    -0.80661
  largest force 91.7 meV/Å
point 3
DAV:  16    -0.708993970659E+03    0.66232E-06   -0.98472E-06  4935   0.227E-02
   1 F= -.70899397E+03 E0= -.70899397E+03  d E =-.125271E-56
  in kB      -8.44250    -8.14553   -10.66261     0.97080     0.07173    -2.55965
  largest force 175.5 meV/Å
point 4
DAV:  15    -0.709024888630E+03   -0.22737E-05   -0.25928E-05  6495   0.310E-02
   1 F= -.70902489E+03 E0= -.70902489E+03  d E =-.153758E-42
  in kB      -9.76891    -8.23168   -11.98036     0.47275    -2.23375    -1.33195
  largest force 27.3 meV/Å
point 5
DAV:  14    -0.709024335817E+03   -0.40881E-06   -0.40964E-06  4350   0.186E-02
   1 F= -.70902434E+03 E0= -.70902434E+03  d E =-.827251E-43
  in kB     -10.26392    -9.09214   -13.45391     0.66708    -2.17469    -1.14762
  largest force 31.9 meV/Å
point 6
DAV:  14    -0.709026183547E+03    0.14427E-06   -0.31951E-06  3960   0.185E-02
   1 F= -.70902618E+03 E0= -.70902618E+03  d E =-.748706E-41
  in kB     -10.13621    -8.81189   -12.67386     0.53058    -2.27966    -1.13537
  largest force 7.5 meV/Å
point 7
DAV:  14    -0.709026243290E+03   -0.11607E-06   -0.10127E-06  3240   0.934E-03
   1 F= -.70902624E+03 E0= -.70902624E+03  d E =-.132487E-40
  in kB     -10.12901    -8.92660   -12.75932     0.52911    -2.27787    -1.13741
  largest force 5.6 meV/Å
point 8
DAV:  14    -0.709026248066E+03   -0.10169E-06   -0.12034E-06  3420   0.110E-02
   1 F= -.70902625E+03 E0= -.70902625E+03  d E =-.617014E-41
  in kB     -10.13255    -9.07042   -12.97057     0.55619    -2.23618    -1.20014
  largest force 20.4 meV/Å
point 9
DAV:  14    -0.709026399708E+03   -0.66226E-07   -0.98393E-07  3240   0.943E-03
   1 F= -.70902640E+03 E0= -.70902640E+03  d E =-.346848E-40
  in kB     -10.16299    -9.01186   -12.90984     0.56124    -2.27154    -1.16181
  largest force 8.0 meV/Å
point 10
DAV:  14    -0.709026324453E+03   -0.12825E-06   -0.12363E-06  3240   0.105E-02
   1 F= -.70902632E+03 E0= -.70902632E+03  d E =-.231554E-39
  in kB     -10.15385    -8.86439   -12.82630     0.52258    -2.29667    -1.15025
  largest force 13.3 meV/Å
point 11
DAV:  14    -0.709026442203E+03   -0.11882E-06   -0.11627E-06  3150   0.108E-02
   1 F= -.70902644E+03 E0= -.70902644E+03  d E =-.263805E-39
  in kB     -10.11500    -8.89953   -12.86163     0.55724    -2.27578    -1.15068
  largest force 10.5 meV/Å
point 12
DAV:  14    -0.709026084044E+03   -0.32754E-06   -0.26433E-06  3570   0.150E-02
   1 F= -.70902608E+03 E0= -.70902608E+03  d E =-.196819E-39
  in kB     -10.08093    -8.99032   -12.96021     0.59929    -2.23383    -1.15752
  largest force 14.8 meV/Å
point 13
DAV:  14    -0.709026457276E+03   -0.27279E-06   -0.27748E-06  3375   0.163E-02
   1 F= -.70902646E+03 E0= -.70902646E+03  d E =-.182112E-38
  in kB     -10.14078    -8.95830   -12.90192     0.56174    -2.25683    -1.14683
  largest force 16.7 meV/Å
point 14
DAV:  14    -0.709026408538E+03   -0.81352E-07   -0.99345E-07  3240   0.973E-03
   1 F= -.70902641E+03 E0= -.70902641E+03  d E =-.810751E-38
  in kB     -10.16691    -8.98027   -12.92995     0.54800    -2.25374    -1.14135
  largest force 7.5 meV/Å
point 15
DAV:  14    -0.709026444815E+03    0.19877E-06   -0.12253E-06  3195   0.118E-02
   1 F= -.70902644E+03 E0= -.70902644E+03  d E =-.136202E-37
  in kB     -10.11725    -8.89803   -12.87767     0.55788    -2.27894    -1.14457
  largest force 11.0 meV/Å
point 16
DAV:  16    -0.709026441171E+03   -0.25915E-05   -0.23424E-05  5760   0.265E-02
   1 F= -.70902644E+03 E0= -.70902644E+03  d E =-.944712E-67
  in kB     -10.14908    -8.92366   -12.90240     0.55796    -2.27575    -1.15114
  largest force 4.5 meV/Å
point 17
DAV:   7    -0.709026438420E+03   -0.17179E-05   -0.17730E-05  5820   0.346E-02
   1 F= -.70902644E+03 E0= -.70902644E+03  d E =-.551815E-52
  in kB     -10.12061    -8.92718   -12.91532     0.59015    -2.27011    -1.16596
  largest force 13.5 meV/Å
point 18
DAV:   7    -0.709026453520E+03   -0.24239E-05   -0.16930E-05  5790   0.347E-02
   1 F= -.70902645E+03 E0= -.70902645E+03  d E =-.425083E-46
  in kB     -10.11424    -8.89390   -12.88975     0.56508    -2.23078    -1.10034
  largest force 10.9 meV/Å
point 19
DAV:   8    -0.709026342196E+03    0.11094E-05   -0.19615E-05  5850   0.313E-02
   1 F= -.70902634E+03 E0= -.70902634E+03  d E =-.575850E-45
  in kB     -10.13389    -8.94518   -12.94268     0.58496    -2.31699    -1.16596
  largest force 43.6 meV/Å
point 20
DAV:  14    -0.709026379582E+03   -0.16429E-07   -0.13905E-06  3240   0.121E-02
   1 F= -.70902638E+03 E0= -.70902638E+03  d E =-.248959E-43
  in kB     -10.11336    -8.93184   -12.89611     0.58697    -2.21520    -1.16698
  largest force 7.5 meV/Å
point 21
DAV:  14    -0.709026350898E+03   -0.19755E-06   -0.18341E-06  3330   0.124E-02
   1 F= -.70902635E+03 E0= -.70902635E+03  d E =-.280945E-41
  in kB     -10.09774    -8.93796   -12.94672     0.57731    -2.28878    -1.10332
  largest force 11.1 meV/Å
point 22
DAV:  14    -0.709025897047E+03   -0.16627E-06   -0.13002E-06  3510   0.124E-02
   1 F= -.70902590E+03 E0= -.70902590E+03  d E =-.860227E-40
  in kB     -10.10633    -8.93744   -12.91515     0.63140    -2.37223    -1.06744
  largest force 10.2 meV/Å
point 23
DAV:  14    -0.709026385906E+03   -0.15763E-06   -0.12553E-06  3330   0.119E-02
   1 F= -.70902639E+03 E0= -.70902639E+03  d E =-.612366E-39
  in kB     -10.11813    -8.92663   -12.91959     0.60059    -2.29321    -1.11380
  largest force 14.4 meV/Å
point 24
DAV:  14    -0.709026371693E+03   -0.10448E-06   -0.91524E-07  3240   0.931E-03
   1 F= -.70902637E+03 E0= -.70902637E+03  d E =-.547694E-38
  in kB     -10.11190    -8.87651   -12.83203     0.60792    -2.29936    -1.15364
  largest force 7.5 meV/Å
point 25
DAV:  14    -0.709026415078E+03   -0.74651E-07   -0.92589E-07  3195   0.918E-03
   1 F= -.70902642E+03 E0= -.70902642E+03  d E =-.359252E-37
  in kB     -10.09122    -8.90702   -12.87804     0.62136    -2.28204    -1.12424
  largest force 7.3 meV/Å
point 26
DAV:  14    -0.709026424117E+03   -0.93845E-07   -0.87799E-07  3195   0.766E-03
   1 F= -.70902642E+03 E0= -.70902642E+03  d E =-.583358E-36
  in kB     -10.10157    -8.92423   -12.94266     0.59293    -2.25756    -1.11910
  largest force 6.9 meV/Å
point 27
DAV:  14    -0.709026439908E+03   -0.49753E-07   -0.10393E-06  3240   0.991E-03
   1 F= -.70902644E+03 E0= -.70902644E+03  d E =-.325500E-35
  in kB     -10.12068    -8.93031   -12.90140     0.58957    -2.27265    -1.13049
  largest force 4.3 meV/Å
point 28
DAV:  14    -0.709026440395E+03   -0.11976E-07   -0.14478E-07  2880   0.391E-03
   1 F= -.70902644E+03 E0= -.70902644E+03  d E =-.233593E-34
  in kB     -10.11877    -8.93311   -12.90079     0.58829    -2.26982    -1.13181
  largest force 4.7 meV/Å
```

The last point's cell, positions and forces are:

```
  volume of cell :      946.46
      direct lattice vectors                 reciprocal lattice vectors
     8.556673600 -5.170042900 -0.040960600     0.058438820 -0.096860514  0.019895281
     8.556673600  5.170010500  0.036589800     0.058438820  0.096572858  0.018458894
    -3.510685400  0.079446500 10.698795600     0.000023874 -0.000701111  0.093481505

 POSITION                                       TOTAL-FORCE (eV/Angst)
 -----------------------------------------------------------------------------------
     13.39576      0.11767      5.32444        -0.000182      0.000441      0.000218
     10.66867      0.21655      7.28514         0.000727     -0.000587      0.002538
      4.55258     -0.27026      9.10882        -0.000409      0.000186      0.001216
      2.93399     -0.13713      3.40928        -0.000727      0.000587     -0.002538
      3.65185     -2.71956      4.17620         0.000378     -0.000199      0.000049
      3.64485     -2.77358      8.26802         0.000195     -0.000561      0.000744
      9.95081      2.79897      6.51822        -0.000378      0.000199     -0.000049
      5.97717     -2.58329      5.88348         0.000493     -0.000846      0.000438
      6.11008     -3.72266      3.28189        -0.000633     -0.000548     -0.000600
      9.54440      1.84033      9.13907         0.000987      0.000724      0.001119
      7.49258      3.80207      7.41254         0.000633      0.000548      0.000600
      8.61433     -1.83490      5.12362        -0.000216      0.000775      0.000415
      1.17325      0.21098      8.81134         0.000893     -0.000220     -0.000170
      1.96302      0.09943      0.07803        -0.000022     -0.000407      0.001291
     12.42941     -0.13157      1.88309        -0.000893      0.000220      0.000170
      7.27474     -0.30195      6.89831        -0.001817     -0.001687      0.002259
      8.19980     -2.79555      7.74494         0.000041      0.000395      0.000701
     11.70456     -2.71914      1.13511        -0.000332      0.000652     -0.000258
      5.87575     -2.53256     10.10933        -0.000238      0.000123      0.000026
      1.89811      2.79855      9.55932         0.000332     -0.000652      0.000258
      2.29953      1.81186      6.93874        -0.000384      0.000336     -0.000211
      9.23958     -3.70863      2.01950        -0.001355      0.000813     -0.001203
      6.74739     -1.88298      0.19977         0.000220      0.000118     -0.000474
      4.36309      3.78805      8.67493         0.001355     -0.000813      0.001203
      9.05008      0.34967      1.58560         0.000409     -0.000186     -0.001216
      6.32792      0.38136      3.79612         0.001817      0.001687     -0.002259
      0.20690     -0.03826      5.36999         0.000182     -0.000441     -0.000218
     11.63964     -0.02001     10.61640         0.000022      0.000407     -0.001291
      7.72691      2.61197      0.58509         0.000238     -0.000123     -0.000026
      7.62549      2.66271      4.81095        -0.000493      0.000846     -0.000438
      5.40286      2.87496      2.94949        -0.000041     -0.000395     -0.000701
      9.95782      2.85300      2.42641        -0.000195      0.000561     -0.000744
      6.85527      1.96239     10.49466        -0.000220     -0.000118      0.000474
      4.98833      1.91432      5.57081         0.000216     -0.000775     -0.000415
     11.30313     -1.73244      3.75568         0.000384     -0.000336      0.000211
      4.05826     -1.76092      1.55535        -0.000987     -0.000724     -0.001119
      5.92189     -4.51796      8.01186         0.000322      0.000262     -0.000299
      5.93106      1.74218      8.02670        -0.000856      0.000172      0.001501
      7.67160     -1.66276      2.66773         0.000856     -0.000172     -0.001501
      7.68077      4.59737      2.68256        -0.000322     -0.000262      0.000299
      5.16670     -3.58127      4.62157         0.000512     -0.000495     -0.000948
     10.57770      1.75641      7.85065         0.000325     -0.000198     -0.002564
      4.29792     -1.79698      9.63810         0.000774      0.000093     -0.000553
      3.02496     -1.67700      2.84377        -0.000325      0.000198      0.002564
      1.27175      1.74569      8.23446        -0.000943      0.000910     -0.000161
     10.19520     -3.59071      0.68623        -0.000707     -0.001078      0.000333
     12.33091     -1.66628      2.45996         0.000943     -0.000910      0.000161
      7.54109     -1.82921      6.37141         0.001632      0.001894     -0.001426
      9.30474      1.87639      1.05633        -0.000774     -0.000093      0.000553
      6.06157      1.90863      4.32301        -0.001632     -0.001894      0.001426
      8.43597      3.66069      6.07286        -0.000512      0.000495      0.000948
      3.40746      3.67013     10.00820         0.000707      0.001078     -0.000333
      9.83169      0.61693      4.46784         0.000735     -0.000520     -0.000753
      3.77097     -0.53752      6.22659        -0.000735      0.000520      0.000753
      8.09353     -0.50436      9.76572        -0.001450      0.001116      0.000815
      5.50913      0.58378      0.92871         0.001450     -0.001116     -0.000815
     12.03982     -1.48689      6.24073        -0.001681     -0.001432     -0.004116
      1.56284      1.56631      4.45370         0.001681      0.001432      0.004116
     -0.20855     -1.45076      9.79322         0.000574      0.000618      0.000164
     13.81122      1.53018      0.90120        -0.000574     -0.000618     -0.000164
 -----------------------------------------------------------------------------------
    total drift:                                0.000000      0.000000     -0.000000
```

Strain 3 reversed is ε₃ = −1%, ε₄ = −1.5%.

```
point 1
DAV:  17    -0.708943868294E+03   -0.12742E-05   -0.13637E-05  5595   0.212E-02
   1 F= -.70894387E+03 E0= -.70894387E+03  d E =-.123837E-17
  in kB       4.53627     2.98946    14.76435     0.60507    10.46852    -3.44155
  largest force 622.6 meV/Å
point 2
DAV:  16    -0.708966173991E+03    0.16644E-05   -0.12138E-05  5160   0.324E-02
   1 F= -.70896617E+03 E0= -.70896617E+03  d E =-.863709E-52
  in kB      -2.63605    -6.83759    -1.88319    -1.52554     1.35424     1.79779
  largest force 188.1 meV/Å
point 3
DAV:  17    -0.708961760839E+03    0.28953E-05   -0.14111E-05  5595   0.261E-02
   1 F= -.70896176E+03 E0= -.70896176E+03  d E =-.169538E-31
  in kB      -4.32492    -3.54945    -2.99680    -0.90186    -0.72007     3.43019
  largest force 290.2 meV/Å
point 4
DAV:  16    -0.708999627572E+03    0.65643E-06   -0.84145E-06  4635   0.268E-02
   1 F= -.70899963E+03 E0= -.70899963E+03  d E =-.565501E-43
  in kB      -1.58508    -3.44550     0.60881    -1.15799     1.79749     1.43522
  largest force 73.5 meV/Å
point 5
DAV:  14    -0.709012031813E+03    0.36722E-07   -0.10593E-05  5175   0.282E-02
   1 F= -.70901203E+03 E0= -.70901203E+03  d E =-.318805E-38
  in kB      -0.94212    -2.00626     2.17777    -1.23403     1.95105     1.33000
  largest force 47.8 meV/Å
point 6
DAV:  14    -0.709006777487E+03   -0.94590E-06   -0.68560E-06  4560   0.256E-02
   1 F= -.70900678E+03 E0= -.70900678E+03  d E =-.230528E-34
  in kB      -2.51463    -4.13739     1.49020    -0.66665     2.66588     1.42044
  largest force 58.3 meV/Å
point 7
DAV:  14    -0.709016683775E+03    0.38808E-06   -0.43282E-06  4155   0.244E-02
   1 F= -.70901668E+03 E0= -.70901668E+03  d E =-.136690E-35
  in kB      -1.83700    -2.85881     1.97686    -1.04242     2.22097     1.24336
  largest force 12.3 meV/Å
point 8
DAV:  14    -0.709016830725E+03   -0.46050E-07   -0.19484E-06  3960   0.141E-02
   1 F= -.70901683E+03 E0= -.70901683E+03  d E =-.513391E-36
  in kB      -1.87737    -3.10256     1.64643    -0.90180     2.43028     1.30788
  largest force 14.3 meV/Å
point 9
DAV:  14    -0.709017035406E+03   -0.21100E-06   -0.17890E-06  3780   0.153E-02
   1 F= -.70901704E+03 E0= -.70901704E+03  d E =-.391385E-35
  in kB      -1.85498    -3.05191     1.70477    -0.95655     2.27631     1.37780
  largest force 14.0 meV/Å
point 10
DAV:  14    -0.709017206249E+03   -0.26928E-06   -0.24960E-06  3555   0.178E-02
   1 F= -.70901721E+03 E0= -.70901721E+03  d E =-.579713E-34
  in kB      -1.82973    -2.89488     1.81923    -0.94250     2.21930     1.38219
  largest force 16.1 meV/Å
point 11
DAV:  14    -0.709016863828E+03   -0.23752E-06   -0.13070E-06  3600   0.133E-02
   1 F= -.70901686E+03 E0= -.70901686E+03  d E =-.893918E-34
  in kB      -1.80814    -2.81176     1.97999    -0.94140     2.27802     1.27524
  largest force 12.2 meV/Å
point 12
DAV:  14    -0.709017384359E+03   -0.20967E-06   -0.14320E-06  3330   0.131E-02
   1 F= -.70901738E+03 E0= -.70901738E+03  d E =-.631539E-34
  in kB      -1.77943    -2.88660     1.90493    -0.95506     2.31913     1.32589
  largest force 6.1 meV/Å
point 13
DAV:  14    -0.709017427861E+03   -0.92805E-07   -0.86406E-07  3285   0.934E-03
   1 F= -.70901743E+03 E0= -.70901743E+03  d E =-.528121E-34
  in kB      -1.83596    -2.97848     1.85106    -0.93498     2.35572     1.29438
  largest force 12.5 meV/Å
point 14
DAV:  14    -0.709017412785E+03    0.47495E-06   -0.11964E-05  3990   0.201E-02
   1 F= -.70901741E+03 E0= -.70901741E+03  d E =-.505089E-34
  in kB      -1.88344    -3.05486     1.74090    -0.90949     2.31773     1.33448
  largest force 21.2 meV/Å
point 15
DAV:  14    -0.709017433548E+03   -0.11715E-06   -0.10702E-06  3240   0.101E-02
   1 F= -.70901743E+03 E0= -.70901743E+03  d E =-.102121E-33
  in kB      -1.83650    -2.98346     1.74540    -0.91483     2.27013     1.36496
  largest force 10.9 meV/Å
point 16
DAV:  14    -0.709017368189E+03   -0.16556E-06   -0.14277E-06  3240   0.111E-02
   1 F= -.70901737E+03 E0= -.70901737E+03  d E =-.655238E-34
  in kB      -1.79211    -2.91686     1.86159    -0.95362     2.30390     1.33516
  largest force 9.3 meV/Å
point 17
DAV:  14    -0.709017419329E+03   -0.82931E-07   -0.95469E-07  2880   0.897E-03
   1 F= -.70901742E+03 E0= -.70901742E+03  d E =-.744505E-34
  in kB      -1.77688    -2.92000     1.86746    -0.95124     2.29632     1.32436
  largest force 9.3 meV/Å
point 18
DAV:  14    -0.709015432047E+03   -0.36423E-06   -0.32237E-06  3960   0.192E-02
   1 F= -.70901543E+03 E0= -.70901543E+03  d E =-.210656E-33
  in kB      -1.98234    -3.31496     1.57404    -0.92116     2.27481     1.31274
  largest force 36.7 meV/Å
point 19
DAV:  14    -0.709017384015E+03   -0.42892E-06   -0.25725E-06  3960   0.157E-02
   1 F= -.70901738E+03 E0= -.70901738E+03  d E =-.152242E-33
  in kB      -1.79813    -2.89542     1.89667    -0.95588     2.31680     1.33072
  largest force 6.4 meV/Å
point 20
DAV:  14    -0.709017385018E+03   -0.35281E-07   -0.24091E-07  2970   0.589E-03
   1 F= -.70901739E+03 E0= -.70901739E+03  d E =-.177250E-33
  in kB      -1.78366    -2.87908     1.90611    -0.95519     2.31670     1.32662
  largest force 8.8 meV/Å
```

The last point's cell, positions and forces are:

```
  volume of cell :      927.72
      direct lattice vectors                 reciprocal lattice vectors
     8.556673600 -5.170010500  0.036633000     0.058438820 -0.096570061  0.018831822
     8.556673600  5.170042900 -0.040917400     0.058438820  0.096863529  0.020297229
    -3.510685400 -0.079446500 10.486938200     0.000023875  0.000715276  0.095370128

 POSITION                                       TOTAL-FORCE (eV/Angst)
 -----------------------------------------------------------------------------------
     13.43801      0.06313      5.16639         0.000897     -0.000346      0.001133
     10.66526      0.08083      7.09043         0.000165      0.001102     -0.001479
      4.55619     -0.40422      8.95257        -0.001449      0.000880      0.000013
      2.93740     -0.16025      3.39223        -0.000165     -0.001102      0.001479
      3.64696     -2.76299      4.13252        -0.000757     -0.002728     -0.001650
      3.66892     -2.92095      8.10849        -0.000611     -0.001250      0.000260
      9.95570      2.68358      6.35013         0.000757      0.002728      0.001650
      5.96393     -2.62093      5.82105        -0.001880      0.002366     -0.002114
      6.11921     -3.72336      3.22040         0.000078     -0.000833     -0.000877
      9.57705      1.69394      8.96536         0.000753     -0.000924      0.000653
      7.48346      3.64395      7.26225        -0.000078      0.000833      0.000877
      8.61811     -1.92447      5.03667         0.001212     -0.000156     -0.001706
      1.17510      0.09340      8.58700         0.001409      0.000664     -0.000515
      1.91467      0.07572      0.01727        -0.001477     -0.000302     -0.000972
     12.42757     -0.17281      1.89565        -0.001409     -0.000664      0.000515
      7.31650     -0.36223      6.80255         0.000316      0.001262      0.002545
      8.17951     -2.88867      7.64670        -0.000396     -0.002159     -0.001033
     11.71329     -2.76949      1.13981         0.001193     -0.000347     -0.000145
      5.87427     -2.67830      9.96207         0.000853      0.000721     -0.001196
      1.88937      2.69007      9.34285        -0.001193      0.000347      0.000145
      2.26963      1.72444      6.72920         0.000912      0.000709      0.000443
      9.24955     -3.74365      2.06927        -0.001120      0.001735     -0.000949
      6.73252     -1.87745      0.21853         0.002259     -0.000329      0.001518
      4.35311      3.66424      8.41339         0.001120     -0.001735      0.000949
      9.04647      0.32481      1.53008         0.001449     -0.000880     -0.000013
      6.28616      0.28281      3.68010        -0.000316     -0.001262     -0.002545
      0.16465     -0.14254      5.31626        -0.000897      0.000346     -0.001133
     11.68800     -0.15513     10.46538         0.001477      0.000302      0.000972
      7.72839      2.59889      0.52058        -0.000853     -0.000721      0.001196
      7.63873      2.54152      4.66160         0.001880     -0.002366      0.002114
      5.42315      2.80925      2.83595         0.000396      0.002159      0.001033
      9.93374      2.84153      2.37416         0.000611      0.001250     -0.000260
      6.87014      1.79803     10.26413        -0.002259      0.000329     -0.001518
      4.98455      1.84505      5.44598        -0.001212      0.000156      0.001706
     11.33303     -1.80385      3.75346        -0.000912     -0.000709     -0.000443
      4.02561     -1.77335      1.51729        -0.000753      0.000924     -0.000653
      5.93109     -4.64555      7.87155        -0.000380     -0.000083      0.000512
      5.91471      1.61226      7.86042        -0.001365      0.000345      0.001004
      7.68795     -1.69167      2.62224         0.001365     -0.000345     -0.001004
      7.67157      4.56613      2.61110         0.000380      0.000083     -0.000512
      5.16823     -3.62025      4.55862        -0.001710      0.000342     -0.000679
     10.58838      1.61980      7.65883         0.003066      0.000937      0.001219
      4.30927     -1.93717      9.47347        -0.000165      0.001010      0.001074
      3.01428     -1.69922      2.82382        -0.003066     -0.000937     -0.001219
      1.25194      1.63683      8.02800         0.000898      0.000582      0.000568
     10.18500     -3.61691      0.72171        -0.000843     -0.001124      0.000538
     12.35072     -1.71625      2.45465        -0.000898     -0.000582     -0.000568
      7.54513     -1.89659      6.28328        -0.000030     -0.000882      0.003393
      9.29339      1.85776      1.00919         0.000165     -0.001010     -0.001074
      6.05753      1.81717      4.19937         0.000030      0.000882     -0.003393
      8.43443      3.54083      5.92403         0.001710     -0.000342      0.000679
      3.41766      3.53750      9.76095         0.000843      0.001124     -0.000538
      9.85526      0.53146      4.32993         0.000014      0.000942     -0.000341
      3.74740     -0.61088      6.15273        -0.000014     -0.000942      0.000341
      8.07567     -0.64623      9.62607         0.000638      0.001003     -0.000014
      5.52699      0.56682      0.85658        -0.000638     -0.001003      0.000014
     12.06428     -1.55944      6.12539         0.007708      0.003542     -0.002221
      1.53838      1.48003      4.35726        -0.007708     -0.003542      0.002221
     -0.19826     -1.59582      9.61550         0.001556      0.004984     -0.003107
     13.80092      1.51641      0.86716        -0.001556     -0.004984      0.003107
 -----------------------------------------------------------------------------------
    total drift:                                0.000000      0.000000     -0.000000
```

Strain 4 is ε₅ = 1.5%, ε₆ = 1.5%.

```
point 1
DAV:  16    -0.708959581878E+03   -0.19219E-05   -0.21105E-05  6180   0.270E-02
   1 F= -.70895958E+03 E0= -.70895958E+03  d E =-.289222E-70
  in kB      -4.17069    -4.84134    -0.42748    -8.95613    -0.40679   -12.90392
  largest force 677.8 meV/Å
point 2
DAV:  14    -0.709006511531E+03    0.11724E-05   -0.27882E-05  5925   0.399E-02
   1 F= -.70900651E+03 E0= -.70900651E+03  d E =-.101457E-30
  in kB      -6.31271    -5.97983    -7.95436    -2.88562     1.67048    -4.15278
  largest force 85.4 meV/Å
point 3
DAV:  18    -0.708977185157E+03    0.77247E-06   -0.71554E-06  5070   0.205E-02
   1 F= -.70897719E+03 E0= -.70897719E+03  d E =-.189407E-26
  in kB      -6.52030    -3.73665   -10.73883    -2.07950     0.42892    -0.50710
  largest force 324.4 meV/Å
point 4
DAV:  17    -0.709021867541E+03   -0.11933E-05   -0.42874E-06  4545   0.159E-02
   1 F= -.70902187E+03 E0= -.70902187E+03  d E =-.149733E-27
  in kB      -6.24078    -4.09156    -7.42239    -3.78273     0.79312    -3.94336
  largest force 33.3 meV/Å
point 5
DAV:  14    -0.709022058830E+03    0.16782E-05   -0.64377E-06  4440   0.212E-02
   1 F= -.70902206E+03 E0= -.70902206E+03  d E =-.302754E-26
  in kB      -6.07780    -4.22044    -8.00277    -3.70150     0.87969    -3.93631
  largest force 38.6 meV/Å
point 6
DAV:  14    -0.709022880009E+03   -0.30024E-06   -0.31268E-06  3960   0.192E-02
   1 F= -.70902288E+03 E0= -.70902288E+03  d E =-.232035E-24
  in kB      -6.19613    -4.56557    -7.85428    -3.52653     0.79947    -3.84447
  largest force 32.3 meV/Å
point 7
DAV:  14    -0.709023216444E+03    0.92354E-07   -0.23182E-06  3915   0.157E-02
   1 F= -.70902322E+03 E0= -.70902322E+03  d E =-.114416E-24
  in kB      -6.39269    -4.64406    -7.78320    -3.28340     0.86027    -3.83854
  largest force 21.1 meV/Å
point 8
DAV:  14    -0.709023450083E+03   -0.54420E-06   -0.15619E-06  3600   0.145E-02
   1 F= -.70902345E+03 E0= -.70902345E+03  d E =-.305735E-24
  in kB      -6.22265    -4.56488    -7.97175    -3.26788     0.77606    -3.90659
  largest force 20.3 meV/Å
point 9
DAV:  14    -0.709023654434E+03   -0.18729E-05   -0.82520E-06  4545   0.196E-02
   1 F= -.70902365E+03 E0= -.70902365E+03  d E =-.256015E-23
  in kB      -6.06776    -4.21062    -7.69711    -3.33537     0.72917    -3.97478
  largest force 26.7 meV/Å
point 10
DAV:  18    -0.709009565102E+03    0.88823E-06   -0.38103E-06  4290   0.203E-02
   1 F= -.70900957E+03 E0= -.70900957E+03  d E =-.156213E-22
  in kB      -5.74051    -3.34863    -7.27929    -4.01534     0.60236    -3.99650
  largest force 124.8 meV/Å
point 11
DAV:  18    -0.709023680177E+03   -0.23699E-06   -0.18939E-06  3630   0.154E-02
   1 F= -.70902368E+03 E0= -.70902368E+03  d E =-.350041E-21
  in kB      -6.12314    -4.23177    -7.67653    -3.43158     0.76945    -3.96191
  largest force 12.0 meV/Å
point 12
DAV:  14    -0.709023279319E+03    0.45547E-07   -0.18274E-06  3870   0.143E-02
   1 F= -.70902328E+03 E0= -.70902328E+03  d E =-.148149E-20
  in kB      -6.19853    -4.33541    -7.66665    -3.41865     0.80231    -3.90975
  largest force 28.4 meV/Å
point 13
DAV:  14    -0.709023906159E+03   -0.48560E-07   -0.16414E-06  3420   0.126E-02
   1 F= -.70902391E+03 E0= -.70902391E+03  d E =-.731403E-21
  in kB      -6.18364    -4.38196    -7.77531    -3.39507     0.81655    -3.93856
  largest force 15.9 meV/Å
point 14
DAV:  14    -0.709023845014E+03   -0.19962E-06   -0.19983E-06  3240   0.132E-02
   1 F= -.70902385E+03 E0= -.70902385E+03  d E =-.110138E-20
  in kB      -6.24965    -4.58309    -7.93593    -3.29066     0.84041    -3.88669
  largest force 12.6 meV/Å
point 15
DAV:  14    -0.709023613402E+03   -0.13797E-06   -0.10729E-06  3240   0.109E-02
   1 F= -.70902361E+03 E0= -.70902361E+03  d E =-.202468E-20
  in kB      -6.27872    -4.62208    -7.93505    -3.19571     0.87638    -3.85173
  largest force 11.8 meV/Å
point 16
DAV:  14    -0.709023902853E+03   -0.11415E-06   -0.11119E-06  3060   0.930E-03
   1 F= -.70902390E+03 E0= -.70902390E+03  d E =-.112022E-20
  in kB      -6.19103    -4.45922    -7.84402    -3.27061     0.85360    -3.90665
  largest force 14.6 meV/Å
point 17
DAV:  14    -0.709023944532E+03   -0.11605E-06   -0.10634E-06  3195   0.101E-02
   1 F= -.70902394E+03 E0= -.70902394E+03  d E =-.152314E-20
  in kB      -6.15980    -4.34795    -7.76245    -3.25308     0.86279    -3.91619
  largest force 11.5 meV/Å
point 18
DAV:  14    -0.709023989590E+03   -0.13642E-06   -0.14232E-06  3150   0.997E-03
   1 F= -.70902399E+03 E0= -.70902399E+03  d E =-.116008E-20
  in kB      -6.15313    -4.39314    -7.78398    -3.30717     0.81110    -3.90853
  largest force 5.1 meV/Å
point 19
DAV:  14    -0.709023990409E+03   -0.17164E-07   -0.31695E-07  2880   0.649E-03
   1 F= -.70902399E+03 E0= -.70902399E+03  d E =-.120830E-20
  in kB      -6.14145    -4.38317    -7.77525    -3.30189     0.80159    -3.90728
  largest force 9.0 meV/Å
```

The last point's cell, positions and forces are:

```
  volume of cell :      937.04
      direct lattice vectors                 reciprocal lattice vectors
     8.517882200 -5.105851600  0.062011300     0.059025537 -0.097153991  0.018925089
     8.595432600  5.234201800  0.062011300     0.057574703  0.096279489  0.018935969
    -3.431238900 -0.026330100 10.566536800    -0.000684286  0.000005132  0.094416194

 POSITION                                       TOTAL-FORCE (eV/Angst)
 -----------------------------------------------------------------------------------
     13.50867      0.16950      5.33249        -0.000210      0.000762      0.002220
     10.77178      0.26160      7.24719        -0.001244     -0.000286     -0.000094
      4.57700     -0.27531      9.07384         0.000616     -0.000038      0.000279
      2.91030     -0.15958      3.44337         0.001244      0.000286      0.000094
      3.65391     -2.73717      4.19645        -0.000751     -0.000275     -0.000252
      3.70636     -2.79386      8.21097        -0.000151     -0.000658      0.000669
     10.02816      2.83919      6.49411         0.000751      0.000275      0.000252
      5.99390     -2.57719      5.89777         0.000282      0.001037     -0.001000
      6.12237     -3.66411      3.28061        -0.000956     -0.001401     -0.001161
      9.65474      1.85614      9.11399        -0.000105     -0.000112      0.000445
      7.55971      3.76613      7.40994         0.000956      0.001401      0.001161
      8.63282     -1.83803      5.13780         0.001264      0.000408      0.000761
      1.27701      0.13653      8.67858         0.000755      0.000068      0.000316
      1.99446      0.14502      0.03831         0.001538     -0.000555      0.001520
     12.40507     -0.03451      2.01198        -0.000755     -0.000068     -0.000316
      7.31313     -0.30994      6.91310        -0.001027     -0.000185      0.000235
      8.22798     -2.80046      7.76292        -0.000262      0.000741      0.000123
     11.69321     -2.62435      1.22924        -0.000072     -0.000382     -0.000262
      5.93548     -2.53062     10.06764        -0.001093     -0.000081     -0.000361
      1.98886      2.72637      9.46132         0.000072      0.000382      0.000262
      2.35144      1.78834      6.82552         0.000637      0.000173      0.000810
      9.23375     -3.64495      2.09739         0.000452      0.000849     -0.000719
      6.72022     -1.83012      0.26981         0.000049      0.000488      0.000198
      4.44833      3.74697      8.59317        -0.000452     -0.000849      0.000719
      9.10507      0.37733      1.61672        -0.000616      0.000038     -0.000279
      6.36894      0.41196      3.77746         0.001027      0.000185     -0.000235
      0.17341     -0.06748      5.35806         0.000210     -0.000762     -0.002220
     11.68761     -0.04300     10.65225        -0.001538      0.000555     -0.001520
      7.74659      2.63264      0.62292         0.001093      0.000081      0.000361
      7.68818      2.67921      4.79279        -0.000282     -0.001037      0.001000
      5.45410      2.90248      2.92764         0.000262     -0.000741     -0.000123
      9.97572      2.89588      2.47959         0.000151      0.000658     -0.000669
      6.96186      1.93214     10.42075        -0.000049     -0.000488     -0.000198
      5.04926      1.94005      5.55276        -0.001264     -0.000408     -0.000761
     11.33063     -1.68632      3.86504        -0.000637     -0.000173     -0.000810
      4.02733     -1.75412      1.57657         0.000105      0.000112     -0.000445
      5.93715     -4.54542      7.99674         0.000636      0.001002      0.000923
      5.99889      1.71058      7.98972        -0.000238      0.001447      0.001124
      7.68319     -1.60856      2.70084         0.000238     -0.001447     -0.001124
      7.74492      4.64744      2.69382        -0.000636     -0.001002     -0.000923
      5.18774     -3.57292      4.63038         0.000733      0.001126     -0.001011
     10.67810      1.80050      7.81707         0.000337      0.000664     -0.001084
      4.35359     -1.81413      9.58327         0.002258      0.001009      0.000333
      3.00398     -1.69848      2.87349        -0.000337     -0.000664      0.001084
      1.34647      1.68387      8.13319        -0.002548     -0.002143     -0.000673
     10.18495     -3.48983      0.76578         0.000314      0.000440     -0.000650
     12.33561     -1.58185      2.55737         0.002548      0.002143      0.000673
      7.56399     -1.83975      6.38902         0.002836     -0.000197      0.000852
      9.32848      1.91615      1.10729        -0.002258     -0.001009     -0.000333
      6.11808      1.94177      4.30154        -0.002836      0.000197     -0.000852
      8.49433      3.67494      6.06018        -0.000733     -0.001126      0.001011
      3.49712      3.59185      9.92478        -0.000314     -0.000440      0.000650
      9.85534      0.63426      4.48500        -0.001651      0.000665     -0.000226
      3.82673     -0.53224      6.20556         0.001651     -0.000665      0.000226
      8.18860     -0.50260      9.74879         0.000514     -0.001520     -0.000255
      5.49348      0.60462      0.94177        -0.000514      0.001520      0.000255
     12.09907     -1.42094      6.28017         0.006639      0.000953     -0.005999
      1.58300      1.52296      4.41039        -0.006639     -0.000953      0.005999
     -0.13844     -1.52342      9.69857         0.004842      0.000212     -0.006498
     13.82051      1.62544      0.99198        -0.004842     -0.000212      0.006498
 -----------------------------------------------------------------------------------
    total drift:                               -0.000000      0.000000      0.000000
```

Strain 4 reversed is ε₅ = −1.5%, ε₆ = −1.5%.

```
point 1
DAV:  16    -0.708957970265E+03   -0.24822E-05   -0.24169E-05  6105   0.278E-02
   1 F= -.70895797E+03 E0= -.70895797E+03  d E =-.177527E-78
  in kB      -7.28454    -6.72132   -10.69421     9.17815     0.64813    12.74549
  largest force 673.2 meV/Å
point 2
DAV:  14    -0.709015768377E+03    0.13883E-05   -0.13977E-05  5175   0.314E-02
   1 F= -.70901577E+03 E0= -.70901577E+03  d E =-.189172E-59
  in kB      -5.83085    -7.36645    -4.54705     2.98678    -0.83743     4.56166
  largest force 88.5 meV/Å
point 3
DAV:  15    -0.709012497340E+03   -0.11396E-05   -0.73570E-06  4635   0.207E-02
   1 F= -.70901250E+03 E0= -.70901250E+03  d E =-.665329E-55
  in kB      -5.33246    -7.68439    -3.30033     3.23946    -0.51104     2.74279
  largest force 112.0 meV/Å
point 4
DAV:  13    -0.709021189237E+03    0.29060E-06   -0.12394E-05  5220   0.251E-02
   1 F= -.70902119E+03 E0= -.70902119E+03  d E =-.250601E-49
  in kB      -5.34382    -6.95542    -3.63747     3.24168    -0.70416     3.63947
  largest force 31.7 meV/Å
point 5
DAV:  14    -0.709020651564E+03   -0.14427E-06   -0.40857E-06  4410   0.139E-02
   1 F= -.70902065E+03 E0= -.70902065E+03  d E =-.274826E-47
  in kB      -5.62498    -7.54210    -4.15976     3.38186    -0.77566     3.92862
  largest force 24.3 meV/Å
point 6
DAV:  14    -0.709021867244E+03   -0.32160E-08   -0.32499E-06  4320   0.183E-02
   1 F= -.70902187E+03 E0= -.70902187E+03  d E =-.401703E-44
  in kB      -5.52184    -7.26273    -4.00342     3.37827    -0.61605     3.90727
  largest force 4.2 meV/Å
point 7
DAV:  17    -0.709022048279E+03   -0.13762E-05   -0.21883E-06  4035   0.154E-02
   1 F= -.70902205E+03 E0= -.70902205E+03  d E =-.194966E-42
  in kB      -5.49852    -7.26344    -3.96986     3.34794    -0.74259     3.92204
  largest force 11.6 meV/Å
point 8
DAV:  15    -0.709021677340E+03    0.78206E-06   -0.11295E-05  4860   0.194E-02
   1 F= -.70902168E+03 E0= -.70902168E+03  d E =-.163671E-41
  in kB      -5.59368    -7.44387    -4.15269     3.21315    -0.77688     3.95083
  largest force 10.2 meV/Å
point 9
DAV:  14    -0.709022028934E+03   -0.32284E-06   -0.34418E-06  3600   0.156E-02
   1 F= -.70902203E+03 E0= -.70902203E+03  d E =-.201080E-41
  in kB      -5.52744    -7.28753    -4.02386     3.32917    -0.71904     3.93227
  largest force 7.0 meV/Å
point 10
DAV:  14    -0.709021836711E+03    0.10299E-06   -0.34046E-06  3510   0.123E-02
   1 F= -.70902184E+03 E0= -.70902184E+03  d E =-.299601E-41
  in kB      -5.54185    -7.32867    -4.07541     3.29546    -0.71603     3.93858
  largest force 18.2 meV/Å
point 11
DAV:  14    -0.709022017408E+03   -0.11158E-06   -0.11887E-06  2880   0.123E-02
   1 F= -.70902202E+03 E0= -.70902202E+03  d E =-.554930E-41
  in kB      -5.59076    -7.35825    -4.09860     3.30440    -0.71763     3.93533
  largest force 12.1 meV/Å
point 12
DAV:  14    -0.709022026925E+03   -0.90920E-07   -0.90563E-07  3015   0.867E-03
   1 F= -.70902203E+03 E0= -.70902203E+03  d E =-.541677E-41
  in kB      -5.57321    -7.37103    -4.11006     3.28243    -0.67577     3.93656
  largest force 9.1 meV/Å
point 13
DAV:  16    -0.709022024650E+03   -0.20995E-05   -0.26184E-05  6075   0.278E-02
   1 F= -.70902202E+03 E0= -.70902202E+03  d E =-.128043E-76
  in kB      -5.59923    -7.39656    -4.13826     3.28511    -0.68162     3.93801
  largest force 7.6 meV/Å
point 14
DAV:  15    -0.709021967912E+03   -0.63964E-06   -0.72600E-06  4380   0.221E-02
   1 F= -.70902197E+03 E0= -.70902197E+03  d E =-.117213E-57
  in kB      -5.59788    -7.31365    -4.00398     3.28927    -0.72926     3.92442
  largest force 13.5 meV/Å
point 15
DAV:  10    -0.709022112554E+03    0.14438E-05   -0.92555E-06  4425   0.277E-02
   1 F= -.70902211E+03 E0= -.70902211E+03  d E =-.274809E-51
  in kB      -5.60791    -7.39808    -4.15994     3.27658    -0.67662     3.93884
  largest force 6.9 meV/Å
point 16
DAV:   9    -0.709021611510E+03    0.32014E-06   -0.16493E-05  5280   0.488E-02
   1 F= -.70902161E+03 E0= -.70902161E+03  d E =-.149528E-45
  in kB      -5.53299    -7.40398    -4.24619     3.25448    -0.63172     3.90528
  largest force 42.6 meV/Å
point 17
DAV:  17    -0.709021606654E+03   -0.11815E-05   -0.13090E-05  5460   0.217E-02
   1 F= -.70902161E+03 E0= -.70902161E+03  d E =-.139867E-74
  in kB      -5.52995    -7.38995    -4.24204     3.25351    -0.62984     3.92133
  largest force 12.0 meV/Å
point 18
DAV:  14    -0.709020123982E+03   -0.51798E-06   -0.14841E-05  5730   0.262E-02
   1 F= -.70902012E+03 E0= -.70902012E+03  d E =-.319229E-53
  in kB      -5.74799    -7.42792    -3.90700     3.30124    -0.76151     4.00740
  largest force 25.7 meV/Å
point 19
DAV:  12    -0.709022115796E+03    0.58630E-06   -0.93018E-06  4515   0.230E-02
   1 F= -.70902212E+03 E0= -.70902212E+03  d E =-.417967E-47
  in kB      -5.53628    -7.29496    -4.04310     3.29078    -0.68060     3.91787
  largest force 6.9 meV/Å
point 20
DAV:  11    -0.709021608458E+03   -0.14055E-05   -0.12766E-05  4920   0.281E-02
   1 F= -.70902161E+03 E0= -.70902161E+03  d E =-.618066E-46
  in kB      -5.56536    -7.33499    -3.96166     3.34883    -0.65246     3.95814
  largest force 22.2 meV/Å
point 21
DAV:  14    -0.709022152230E+03   -0.19003E-06   -0.28930E-06  3465   0.178E-02
   1 F= -.70902215E+03 E0= -.70902215E+03  d E =-.119455E-44
  in kB      -5.57578    -7.36006    -4.07336     3.29740    -0.68709     3.92646
  largest force 12.0 meV/Å
point 22
DAV:  14    -0.709022134451E+03   -0.80523E-07   -0.71058E-07  3195   0.792E-03
   1 F= -.70902213E+03 E0= -.70902213E+03  d E =-.987865E-44
  in kB      -5.59133    -7.39577    -4.11864     3.32422    -0.69864     3.94153
  largest force 4.9 meV/Å
point 23
DAV:  14    -0.709022141321E+03   -0.99855E-07   -0.98278E-07  3195   0.891E-03
   1 F= -.70902214E+03 E0= -.70902214E+03  d E =-.311911E-43
  in kB      -5.59958    -7.34766    -4.08987     3.30728    -0.67485     3.91974
  largest force 3.2 meV/Å
point 24
DAV:  14    -0.709022086675E+03   -0.81724E-07   -0.86049E-07  3195   0.783E-03
   1 F= -.70902209E+03 E0= -.70902209E+03  d E =-.796158E-43
  in kB      -5.63657    -7.36312    -4.12316     3.29330    -0.65744     3.93795
  largest force 7.7 meV/Å
point 25
DAV:  14    -0.709022150105E+03   -0.47010E-07   -0.51635E-07  2880   0.622E-03
   1 F= -.70902215E+03 E0= -.70902215E+03  d E =-.260325E-42
  in kB      -5.58498    -7.32034    -4.07292     3.29351    -0.68100     3.92764
  largest force 6.0 meV/Å
point 26
DAV:  14    -0.709022135791E+03   -0.72017E-07   -0.81063E-07  3240   0.704E-03
   1 F= -.70902214E+03 E0= -.70902214E+03  d E =-.588147E-42
  in kB      -5.58467    -7.37535    -4.14668     3.30539    -0.71115     3.95029
  largest force 5.8 meV/Å
point 27
DAV:  14    -0.709022136226E+03   -0.17448E-07   -0.16868E-07  2880   0.328E-03
   1 F= -.70902214E+03 E0= -.70902214E+03  d E =-.109377E-41
  in kB      -5.59095    -7.37895    -4.15006     3.30504    -0.70949     3.94950
  largest force 4.8 meV/Å
```

The last point's cell, positions and forces are:

```
  volume of cell :      937.04
      direct lattice vectors                 reciprocal lattice vectors
     8.595465000 -5.234201800 -0.066338900     0.057865253 -0.096277310  0.019801769
     8.517914600  5.105851600 -0.066338900     0.059316087  0.097156170  0.019812651
    -3.590131900  0.026330100 10.619197000     0.000732040  0.000005490  0.094416553

 POSITION                                       TOTAL-FORCE (eV/Angst)
 -----------------------------------------------------------------------------------
     13.33408      0.00409      5.14659         0.000185      0.001357      0.001276
     10.57118      0.04306      7.12651         0.000440      0.000619     -0.001230
      4.52378     -0.39069      8.99220         0.001117     -0.000427     -0.000301
      2.95207     -0.14508      3.36001        -0.000440     -0.000619      0.001230
      3.64640     -2.75147      4.10940         0.000677     -0.000227     -0.000779
      3.60935     -2.89358      8.16695        -0.000357      0.000456     -0.000322
      9.87685      2.64945      6.37712        -0.000677      0.000227      0.000779
      5.94770     -2.63401      5.80375         0.000451      0.000375     -0.001360
      6.10878     -3.77842      3.21332        -0.000707     -0.001702      0.000814
      9.47392      1.67894      8.99456        -0.001326     -0.001259     -0.001628
      7.41447      3.67640      7.27320         0.000707      0.001702     -0.000814
      8.59800     -1.92044      5.02315         0.000344      0.000755      0.000852
      1.07944      0.16213      8.71184        -0.003022      0.000366      0.000686
      1.88594      0.04065      0.05088         0.001179     -0.000335      0.001940
     12.44381     -0.26415      1.77468         0.003022     -0.000366     -0.000686
      7.27074     -0.36286      6.79348         0.000008     -0.000452      0.000597
      8.15155     -2.89116      7.62839         0.000864      0.000710     -0.000766
     11.72421     -2.85836      1.04757        -0.001235      0.000068      0.000972
      5.81578     -2.66924     10.00375        -0.000327     -0.001323     -0.001287
      1.79904      2.75634      9.43895         0.001235     -0.000068     -0.000972
      2.21763      1.74978      6.83713         0.000424     -0.001463      0.000071
      9.25650     -3.80442      1.98954        -0.000369     -0.000457     -0.000189
      6.76037     -1.92908      0.15241        -0.000074     -0.000501     -0.000247
      4.26675      3.70240      8.49698         0.000369      0.000457      0.000189
      8.99946      0.28867      1.49432        -0.001117      0.000427      0.000301
      6.25251      0.26084      3.69304        -0.000008      0.000452     -0.000597
      0.18917     -0.10611      5.33993        -0.000185     -0.001357     -0.001276
     11.63731     -0.14267     10.43564        -0.001179      0.000335     -0.001940
      7.70747      2.56722      0.48277         0.000327      0.001323      0.001287
      7.57555      2.53199      4.68277        -0.000451     -0.000375      0.001360
      5.37170      2.78914      2.85813        -0.000864     -0.000710      0.000766
      9.91390      2.79156      2.31957         0.000357     -0.000456      0.000322
      6.76288      1.82706     10.33411         0.000074      0.000501      0.000247
      4.92524      1.81842      5.46337        -0.000344     -0.000755     -0.000852
     11.30561     -1.85180      3.64939        -0.000424      0.001463     -0.000071
      4.04932     -1.78096      1.49195         0.001326      0.001259      0.001628
      5.90960     -4.61833      7.88856        -0.000020      0.000216     -0.000303
      5.84535      1.64121      7.89700        -0.000393     -0.000251      0.000073
      7.67789     -1.74323      2.58952         0.000393      0.000251     -0.000073
      7.61365      4.51631      2.59796         0.000020     -0.000216      0.000303
      5.15044     -3.63297      4.54317         0.001499     -0.000841     -0.000540
     10.49117      1.58198      7.69319         0.002105     -0.001134      0.001723
      4.25263     -1.91258      9.53116        -0.002655      0.003381      0.001372
      3.03207     -1.68400      2.79333        -0.002105      0.001134     -0.001723
      1.17980      1.69406      8.12521         0.003128      0.000208     -0.000351
     10.19543     -3.70985      0.64071        -0.002273      0.002239     -0.003623
     12.34345     -1.79608      2.36131        -0.003128     -0.000208      0.000351
      7.52119     -1.89259      6.26704        -0.001257      0.000468     -0.000148
      9.27062      1.81056      0.95536         0.002655     -0.003381     -0.001372
      6.00206      1.79057      4.21948         0.001257     -0.000468      0.000148
      8.37280      3.53095      5.94335        -0.001499      0.000841      0.000540
      3.32781      3.60783      9.84581         0.002273     -0.002239      0.003623
      9.82685      0.51465      4.31570         0.000212      0.001439      0.000544
      3.69639     -0.61667      6.17082        -0.000212     -0.001439     -0.000544
      7.98752     -0.64578      9.64120         0.000317     -0.000068     -0.000564
      5.53573      0.54376      0.84532        -0.000317      0.000068      0.000564
     12.00609     -1.62186      6.08359         0.003222     -0.000192     -0.000736
      1.51716      1.51984      4.40292        -0.003222      0.000192      0.000736
     -0.27152     -1.52048      9.70843        -0.001182      0.000089     -0.002119
     13.79477      1.41846      0.77809         0.001182     -0.000089      0.002119
 -----------------------------------------------------------------------------------
    total drift:                               -0.000000      0.000000     -0.000000
```

### From the stresses to their changes

With a finite basis, VASP's normal stresses carry an offset, which its energies don't, and which falls as one over the volume. It can be read from any strain that changes the volume, provided that both its cells settled and stayed in the same state. Between the two signs, Simpson's rule gives the work per volume as (σ₊ + 4σ₀ + σ₋)·ε/3, and the excess of that over the rise in energy per volume, divided by the change in relative volume, is the offset.

| strain | work (MPa) | rise in energy (MPa) | change in relative volume | offset (GPa) |
| --- | --- | --- | --- | --- |
| 1 | 12.07 | -0.74 | 0.020 | 0.641 |
| 2 | 11.96 | -0.93 | 0.020 | 0.645 |
| 3 | 11.57 | -1.55 | 0.020 | 0.656 |

Their median, 0.645 GPa, times the unstrained volume over the cell's own, is taken off every normal stress from here on. The values span 0.015 GPa. That leaves the unstrained cell with a stress of -0.035 -0.042 -0.050 0.000 -0.002 0.000 GPa.

Strain 1. Less the offset, the relaxed stress is 0.577 0.316 0.379 0.000 0.016 0.000 GPa, and the opposite strain's -0.686 -0.420 -0.481 0.000 -0.019 0.000. Half their difference is 0.632 0.368 0.430 0.000 0.017 0.000 GPa. From the first points, with the atoms clamped, it is 1.612 0.782 1.023 0.000 -0.104 0.000 GPa. The atoms relaxed away from where the strain put them. Taking half the difference between the two signs, the root mean square and the largest shift of each element are, in mÅ: O 15.0 and 22.9; K 3.8 and 5.2; V 9.3 and 12.3; Rb 19.1 and 19.1; Ag 10.0 and 10.0.

Strain 2. Less the offset, the relaxed stress is 0.309 0.531 0.259 0.000 -0.098 0.000 GPa, and the opposite strain's -0.422 -0.643 -0.357 0.000 0.099 0.000. Half their difference is 0.366 0.587 0.308 0.000 -0.098 0.000 GPa. From the first points, with the atoms clamped, it is 0.781 2.480 0.859 0.000 -0.063 0.000 GPa. The atoms relaxed away from where the strain put them. Taking half the difference between the two signs, the root mean square and the largest shift of each element are, in mÅ: O 17.4 and 32.7; K 5.3 and 6.9; V 8.5 and 9.4; Rb 6.0 and 6.0; Ag 2.5 and 2.5.

Strain 3. Less the offset, the relaxed stress is 0.373 0.255 0.652 0.227 0.113 -0.059 GPa, and the opposite strain's -0.473 -0.364 -0.842 -0.232 -0.133 0.096. Half their difference is 0.423 0.309 0.747 0.229 0.123 -0.077 GPa. From the first points, with the atoms clamped, it is 1.026 0.862 2.011 1.028 -0.341 0.053 GPa. The atoms relaxed away from where the strain put them. Taking half the difference between the two signs, the root mean square and the largest shift of each element are, in mÅ: O 24.6 and 39.6; K 20.5 and 25.9; V 13.7 and 19.6; Rb 25.1 and 25.7; Ag 13.1 and 17.4.

Strain 4. Less the offset, the relaxed stress is -0.031 -0.207 0.133 -0.080 0.391 0.330 GPa, and the opposite strain's -0.086 0.093 -0.230 0.071 -0.395 -0.331. Half their difference is 0.028 -0.150 0.181 -0.076 0.393 0.330 GPa. From the first points, with the atoms clamped, it is -0.156 -0.094 -0.513 0.053 1.282 0.907 GPa. The atoms relaxed away from where the strain put them. Taking half the difference between the two signs, the root mean square and the largest shift of each element are, in mÅ: O 35.4 and 68.4; K 14.3 and 17.0; V 29.8 and 41.3; Rb 32.0 and 34.7; Ag 13.0 and 17.3.

### Checks

The energies give a second estimate of each strain's stiffness, ε·Cε/|ε|², which owes nothing to the stresses. It can be much noisier, since the number of plane waves changes in steps with the cell, and so is only a check against gross errors. The sag is the work done on a cell, by the trapezoid rule, less its rise in energy, as a mean over the two signs. It is near zero if the response is linear, and large if the atoms or electrons fell into another state.

| strain | stiffness from the stresses (GPa) | from the energies (GPa) | mean sag (meV/atom) | largest shift of an atom (mÅ) | largest stress that the fit misses (GPa) |
| --- | --- | --- | --- | --- | --- |
| 1 | 63.2 | 61.7 | 0.007 | 25.0 | 0.004 |
| 2 | 58.7 | 59.7 | -0.005 | 33.3 | 0.001 |
| 3 | 33.6 | 34.9 | -0.021 | 40.5 | 0.004 |
| 4 | 24.1 | 24.3 | -0.004 | 74.0 | 0.001 |

To test the k-mesh, strain 1's relaxed cells were calculated again on a 3×3×3 mesh, without relaxing further. Less the offset, the stress came out, in GPa, as:

```
strain 1          0.5787 0.3177 0.3816 0.0000 0.0157 0.0000
strain 1 reversed -0.6852 -0.4184 -0.4814 0.0000 -0.0197 0.0000
```

Divided by the strain's smallest component, 1%, the change in half their difference moves a constant by at most 0.12 GPa.

To test the strain's size, strain 4 was repeated at half of it.

For ε₅ = 0.75%, ε₆ = 0.75%, the points were:

```
point 1
DAV:  16    -0.709031071607E+03   -0.22948E-05   -0.21205E-05  5985   0.254E-02
   1 F= -.70903107E+03 E0= -.70903107E+03  d E =-.849093E-73
  in kB      -5.23488    -5.51709    -3.29464    -4.50636    -0.23588    -6.41553
  largest force 339.0 meV/Å
point 2
DAV:  13    -0.709043159376E+03    0.29200E-06   -0.13557E-05  4935   0.328E-02
   1 F= -.70904316E+03 E0= -.70904316E+03  d E =-.196659E-44
  in kB      -6.19591    -6.02738    -6.97005    -1.50482     0.72769    -2.06217
  largest force 38.1 meV/Å
point 3
DAV:  14    -0.709039544023E+03    0.19578E-05   -0.21831E-05  6150   0.408E-02
   1 F= -.70903954E+03 E0= -.70903954E+03  d E =-.202648E-40
  in kB      -6.23160    -4.77121    -8.10038    -0.94233     0.26952    -0.53258
  largest force 122.8 meV/Å
point 4
DAV:  12    -0.709046802519E+03   -0.22207E-05   -0.15803E-05  5190   0.217E-02
   1 F= -.70904680E+03 E0= -.70904680E+03  d E =-.478308E-41
  in kB      -6.21582    -5.21900    -6.93024    -1.70699     0.38509    -1.75583
  largest force 16.7 meV/Å
point 5
DAV:  14    -0.709045638958E+03   -0.13884E-06   -0.58675E-06  4170   0.186E-02
   1 F= -.70904564E+03 E0= -.70904564E+03  d E =-.468741E-39
  in kB      -6.18376    -4.97363    -7.07765    -1.66423     0.19961    -1.90356
  largest force 21.5 meV/Å
point 6
DAV:  14    -0.709047165007E+03   -0.33921E-07   -0.19138E-06  4185   0.114E-02
   1 F= -.70904717E+03 E0= -.70904717E+03  d E =-.223101E-36
  in kB      -6.17854    -5.23749    -6.90647    -1.69822     0.33935    -1.90374
  largest force 4.3 meV/Å
point 7
DAV:  14    -0.709046956251E+03   -0.13378E-06   -0.14214E-06  3375   0.115E-02
   1 F= -.70904696E+03 E0= -.70904696E+03  d E =-.100273E-33
  in kB      -6.22262    -5.23861    -6.89176    -1.61531     0.41117    -1.95483
  largest force 11.2 meV/Å
point 8
DAV:  14    -0.709047222831E+03   -0.10222E-06   -0.94328E-07  3240   0.923E-03
   1 F= -.70904722E+03 E0= -.70904722E+03  d E =-.238894E-31
  in kB      -6.18439    -5.30784    -6.92245    -1.69734     0.34208    -1.93633
  largest force 8.5 meV/Å
point 9
DAV:  14    -0.709047264281E+03   -0.13880E-06   -0.16197E-06  3060   0.119E-02
   1 F= -.70904726E+03 E0= -.70904726E+03  d E =-.231104E-29
  in kB      -6.22825    -5.37666    -6.96933    -1.67661     0.36467    -1.96835
  largest force 10.0 meV/Å
point 10
DAV:  14    -0.709047111906E+03   -0.76550E-07   -0.12589E-06  3240   0.111E-02
   1 F= -.70904711E+03 E0= -.70904711E+03  d E =-.502252E-28
  in kB      -6.19954    -5.35837    -6.92351    -1.66220     0.39502    -1.99241
  largest force 6.7 meV/Å
point 11
DAV:  14    -0.709046917033E+03   -0.55021E-07   -0.18115E-06  3285   0.115E-02
   1 F= -.70904692E+03 E0= -.70904692E+03  d E =-.105065E-27
  in kB      -6.11824    -5.17595    -6.81334    -1.66802     0.34404    -1.91798
  largest force 33.2 meV/Å
point 12
DAV:  14    -0.709047253763E+03    0.10650E-05   -0.18952E-05  4755   0.211E-02
   1 F= -.70904725E+03 E0= -.70904725E+03  d E =-.162885E-27
  in kB      -6.16167    -5.25060    -6.89458    -1.67758     0.37166    -1.93882
  largest force 16.6 meV/Å
point 13
DAV:  14    -0.709047152281E+03   -0.13626E-06   -0.12331E-06  3240   0.106E-02
   1 F= -.70904715E+03 E0= -.70904715E+03  d E =-.178853E-27
  in kB      -6.12440    -5.15593    -6.86467    -1.73763     0.33076    -1.87625
  largest force 11.9 meV/Å
point 14
DAV:  14    -0.709047202435E+03   -0.15350E-06   -0.88440E-07  2880   0.113E-02
   1 F= -.70904720E+03 E0= -.70904720E+03  d E =-.317042E-27
  in kB      -6.11259    -5.22581    -6.85299    -1.73527     0.35239    -1.90913
  largest force 10.5 meV/Å
point 15
DAV:  14    -0.709046824812E+03   -0.18795E-06   -0.21772E-06  3330   0.133E-02
   1 F= -.70904682E+03 E0= -.70904682E+03  d E =-.918998E-27
  in kB      -6.21825    -5.64913    -6.99188    -1.66667     0.46892    -2.03040
  largest force 30.8 meV/Å
point 16
DAV:  14    -0.709047251615E+03   -0.18662E-06   -0.19249E-06  3240   0.126E-02
   1 F= -.70904725E+03 E0= -.70904725E+03  d E =-.799270E-27
  in kB      -6.17345    -5.37363    -6.93000    -1.71531     0.38915    -1.93501
  largest force 15.6 meV/Å
point 17
DAV:  14    -0.709047224618E+03   -0.53689E-07   -0.92662E-07  2880   0.918E-03
   1 F= -.70904722E+03 E0= -.70904722E+03  d E =-.198694E-26
  in kB      -6.18826    -5.32552    -6.87562    -1.71227     0.39147    -1.93828
  largest force 12.1 meV/Å
point 18
DAV:  14    -0.709047240232E+03   -0.68430E-07   -0.70538E-07  3330   0.805E-03
   1 F= -.70904724E+03 E0= -.70904724E+03  d E =-.747624E-27
  in kB      -6.16468    -5.33365    -6.96279    -1.72755     0.37281    -1.91220
  largest force 11.4 meV/Å
point 19
DAV:  14    -0.709047165718E+03   -0.24174E-06   -0.22204E-06  3240   0.139E-02
   1 F= -.70904717E+03 E0= -.70904717E+03  d E =-.101664E-26
  in kB      -6.16547    -5.22146    -6.89052    -1.69855     0.34239    -1.90673
  largest force 11.3 meV/Å
point 20
DAV:  14    -0.709047165597E+03   -0.18823E-07   -0.25472E-07  2880   0.539E-03
   1 F= -.70904717E+03 E0= -.70904717E+03  d E =-.116466E-26
  in kB      -6.18580    -5.24244    -6.91179    -1.69603     0.33757    -1.90573
  largest force 10.1 meV/Å
```

For ε₅ = −0.75%, ε₆ = −0.75%, the points were:

```
point 1
DAV:  16    -0.709030120501E+03   -0.19922E-05   -0.18372E-05  6060   0.241E-02
   1 F= -.70903012E+03 E0= -.70903012E+03  d E =-.197045E-58
  in kB      -6.80086    -6.45744    -8.42811     4.56302     0.29546     6.40152
  largest force 336.0 meV/Å
point 2
DAV:  12    -0.709044509463E+03    0.96506E-06   -0.15026E-05  5445   0.353E-02
   1 F= -.70904451E+03 E0= -.70904451E+03  d E =-.203372E-51
  in kB      -6.06674    -6.76223    -5.41356     1.49531    -0.47380     2.34289
  largest force 52.5 meV/Å
point 3
DAV:  11    -0.709042650573E+03    0.16588E-05   -0.28806E-05  6030   0.354E-02
   1 F= -.70904265E+03 E0= -.70904265E+03  d E =-.274018E-52
  in kB      -5.69460    -6.73510    -4.31146     1.78845    -0.17991     1.22210
  largest force 83.8 meV/Å
point 4
DAV:  11    -0.709045915933E+03   -0.10253E-06   -0.14977E-05  5580   0.307E-02
   1 F= -.70904592E+03 E0= -.70904592E+03  d E =-.133451E-47
  in kB      -5.80164    -6.67538    -4.97117     1.67909    -0.36987     1.89056
  largest force 13.5 meV/Å
point 5
DAV:  14    -0.709045761090E+03   -0.70489E-07   -0.11444E-06  3825   0.114E-02
   1 F= -.70904576E+03 E0= -.70904576E+03  d E =-.205018E-45
  in kB      -5.80913    -6.76507    -4.86253     1.78928    -0.28116     1.89125
  largest force 18.9 meV/Å
point 6
DAV:  14    -0.709046048181E+03   -0.14094E-06   -0.16277E-06  3330   0.127E-02
   1 F= -.70904605E+03 E0= -.70904605E+03  d E =-.643358E-43
  in kB      -5.90677    -6.77647    -5.07834     1.79338    -0.32697     2.00318
  largest force 5.7 meV/Å
point 7
DAV:  14    -0.709045734090E+03   -0.35247E-06   -0.30541E-06  3645   0.171E-02
   1 F= -.70904573E+03 E0= -.70904573E+03  d E =-.524808E-41
  in kB      -5.98734    -6.80284    -5.22800     1.66806    -0.37647     2.09294
  largest force 14.9 meV/Å
point 8
DAV:  14    -0.709046071135E+03   -0.15461E-06   -0.12554E-06  3420   0.108E-02
   1 F= -.70904607E+03 E0= -.70904607E+03  d E =-.263932E-40
  in kB      -5.91975    -6.77706    -5.11382     1.73640    -0.37500     2.03037
  largest force 7.8 meV/Å
point 9
DAV:  14    -0.709046105306E+03   -0.93547E-07   -0.10710E-06  3240   0.106E-02
   1 F= -.70904611E+03 E0= -.70904611E+03  d E =-.296712E-39
  in kB      -5.89896    -6.76184    -5.07093     1.68199    -0.38558     2.00677
  largest force 8.8 meV/Å
point 10
DAV:  14    -0.709046078712E+03   -0.94828E-07   -0.90195E-07  3240   0.866E-03
   1 F= -.70904608E+03 E0= -.70904608E+03  d E =-.124566E-38
  in kB      -5.93090    -6.83483    -5.08001     1.67431    -0.29767     1.99810
  largest force 7.7 meV/Å
point 11
DAV:  14    -0.709046128902E+03   -0.12724E-06   -0.14091E-06  3015   0.109E-02
   1 F= -.70904613E+03 E0= -.70904613E+03  d E =-.187703E-38
  in kB      -5.93520    -6.82393    -5.08082     1.67193    -0.32782     1.98074
  largest force 4.6 meV/Å
point 12
DAV:  14    -0.709045030987E+03   -0.48657E-06   -0.30645E-06  3735   0.167E-02
   1 F= -.70904503E+03 E0= -.70904503E+03  d E =-.429168E-39
  in kB      -5.90887    -6.71603    -5.09620     1.74445    -0.49990     1.92419
  largest force 23.8 meV/Å
point 13
DAV:  14    -0.709046068262E+03   -0.28064E-06   -0.16725E-06  3555   0.149E-02
   1 F= -.70904607E+03 E0= -.70904607E+03  d E =-.499265E-38
  in kB      -5.91301    -6.75502    -5.07567     1.70547    -0.38771     1.97210
  largest force 6.9 meV/Å
point 14
DAV:  14    -0.709046134478E+03   -0.87704E-07   -0.74963E-07  3195   0.809E-03
   1 F= -.70904613E+03 E0= -.70904613E+03  d E =-.203568E-37
  in kB      -5.88108    -6.72126    -5.04847     1.67670    -0.38092     1.99552
  largest force 4.3 meV/Å
point 15
DAV:  14    -0.709046134876E+03   -0.26645E-07   -0.16612E-07  2880   0.345E-03
   1 F= -.70904613E+03 E0= -.70904613E+03  d E =-.318973E-37
  in kB      -5.89725    -6.73816    -5.06702     1.67622    -0.38314     1.99742
  largest force 4.2 meV/Å
```

Less the offset, the relaxed stress is -0.026 -0.121 0.046 -0.034 0.191 0.170 GPa, and the opposite strain's -0.055 0.029 -0.138 0.038 -0.200 -0.168. Half their difference is 0.014 -0.075 0.092 -0.036 0.195 0.169 GPa. Doubled, that is 0.029 -0.150 0.184 -0.072 0.390 0.337 GPa, against the whole strain's 0.028 -0.150 0.181 -0.076 0.393 0.330. The difference has a part of 0.0016 GPa that is common to the three normal stresses, and at most 0.0069 GPa besides. The first is read as noise in the pressure, which any strain would have, and over a normal strain of 1% it is 0.16 GPa in a constant. The second holds noise as well as any curvature, and over the whole strain's smallest component, 1.5%, it is 0.46 GPa.

### The tensor

A least-squares fit of a tensor with the crystal's symmetry to all these stresses has 7 to spare. It leaves at most 0.35 GPa unexplained in a constant, and a standard deviation of 0.22 GPa. With the atoms relaxed it is, in GPa:

```
    63.2     36.7     42.7      0.0      1.8      0.0
    36.7     58.7     30.9      0.0     -9.9      0.0
    42.7     30.9     74.7      0.0     12.1      0.0
     0.0      0.0      0.0     15.3      0.0     -5.1
     1.8     -9.9     12.1      0.0     26.2      0.0
     0.0      0.0      0.0     -5.1      0.0     22.0
```

With the atoms clamped it is:

```
   161.2     78.2    102.5      0.0    -10.4      0.0
    78.2    248.0     86.1      0.0     -6.3      0.0
   102.5     86.1    201.1      0.0    -34.2      0.0
     0.0      0.0      0.0     68.5      0.0      3.5
   -10.4     -6.3    -34.2      0.0     85.5      0.0
     0.0      0.0      0.0      3.5      0.0     60.4
```

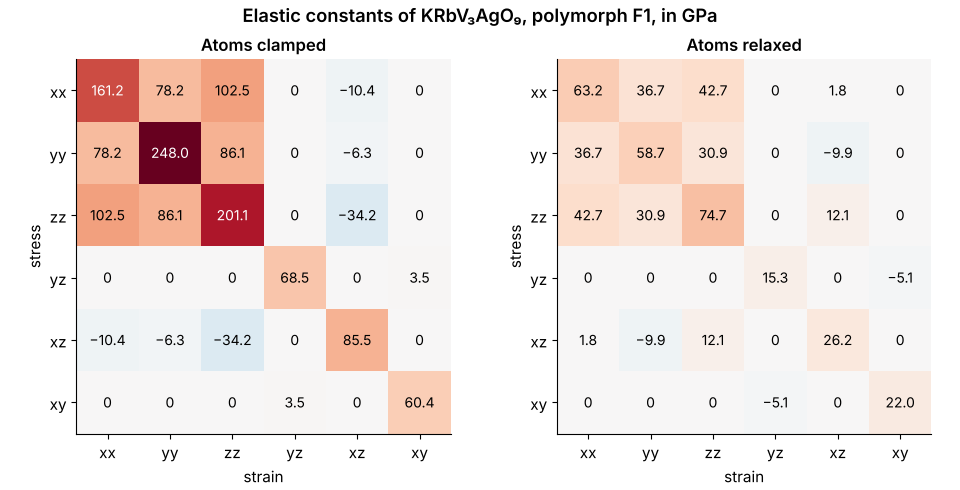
The elastic constants of polymorph F1 in GPa, with the atoms carried along by the strain (left) and after they relax (right). The atoms' own relaxation lowers the six diagonal constants by 61 to 78%.

The error bar of a constant is taken as the root of the summed squares of the fit's scatter, the change with the mesh and the change with the size of the strain, which is √(0.22² + 0.12² + 0.46²) = 0.52 GPa. A constant with an index of 1, 2 or 3 also has the noise in the pressure, which makes √(0.52² + 0.16²) = 0.54 GPa. It covers those alone, as far as the runs here test them. It leaves out the cutoff, the Fourier grids, the limit on forces, the stress left in the unstrained cell, the functional's error and the effect of temperature.

A crystal is mechanically stable if every strain costs energy, which needs all six eigenvalues to be positive in Kelvin's form, where each shear's row and column is multiplied by √2. They are 19.3, 22.6, 25.1, 49.5, 66.8 and 140.1 GPa. It is mechanically stable, since the tensor's least eigenvalue is 19.3 GPa, for a strain in the proportions ε₁ = −0.55, ε₂ = 1, ε₃ = −0.33, ε₅ = 0.9. This tests uniform strains only. The atoms relax within each strained cell's own size and symmetry, so an unstable vibration need not show.

In 2 of the 11 cells the relaxation stopped above the limit on forces, at up to 10 meV/Å.

### A polycrystal's moduli

The compliance is the tensor's inverse. In 1/TPa it is:

```
   32.44   -14.02   -12.45     0.00    -1.78     0.00
  -14.02    33.34    -8.64     0.00    17.62     0.00
  -12.45    -8.64    26.47     0.00   -14.69     0.00
    0.00     0.00     0.00    70.86     0.00    16.38
   -1.78    17.62   -14.69     0.00    51.81     0.00
    0.00     0.00     0.00    16.38     0.00    49.19
```

Voigt's bound gives every grain the same strain. With A = C₁₁ + C₂₂ + C₃₃ = 196.5, B = C₁₂ + C₁₃ + C₂₃ = 110.2 and D = C₄₄ + C₅₅ + C₆₆ = 63.5 GPa, the bulk modulus is (A + 2B)/9 = 46.3 GPa and the shear modulus (A − B + 3D)/15 = 18.5 GPa. Reuss's bound gives every grain the same stress. The same sums of the compliance are A′ = 92.24, B′ = -35.11 and D′ = 171.86 per TPa, so the bulk modulus is 1/(A′ + 2B′) = 45.4 GPa and the shear modulus 15/(4A′ − 4B′ + 3D′) = 14.6 GPa.

Hill's means of the two bounds are K = 45.9 GPa and G = 16.5 GPa. Young's modulus is then 9KG/(3K + G) = 44.3 GPa, and Poisson's ratio (3K − 2G)/(6K + 2G) = 0.339. The universal index of anisotropy comes from the ratios of the bounds, as 5 × 18.453/14.634 + 46.322/45.398 − 6 = 1.33, where an isotropic solid has 0.

Pugh's ratio K/G is 2.77. The larger it is, the more easily the crystal shears for its resistance to compression.

### How it depends on direction

Written with four indices, C_ijkl is the entry of Voigt's matrix, and S_ijkl is that of the compliance above, halved for each of its two pairs of indices that is a shear. Along a unit vector n, Young's modulus is 1/(S_ijkl n_i n_j n_k n_l), and the linear compressibility, by which a pressure shortens that direction, is S_ijkk n_i n_j. The shear modulus and Poisson's ratio also depend on a second direction at right angles, so the table has their ranges. The squares of the three sound speeds are the eigenvalues of C_ijkl n_j n_l over the density. The directions are those of the conventional cell.

| direction | Young's modulus (GPa) | linear compressibility (1/TPa) | shear modulus (GPa) | Poisson's ratio | sound speeds (km/s) |
| --- | --- | --- | --- | --- | --- |
| [1 0 0] | 30.8 | 5.97 | 19.3 to 20.3 | 0.38 to 0.43 | 2.42, 2.64, 4.11 |
| [0 1 0] | 30.0 | 10.68 | 12.6 to 24.8 | 0.06 to 0.62 | 1.83, 2.57, 3.95 |
| [0 0 1] | 31.0 | 5.09 | 17.0 to 19.7 | 0.39 to 0.45 | 2.25, 2.65, 4.17 |
| [1 1 0] | 41.8 | 7.23 | 10.7 to 21.1 | 0.19 to 0.51 | 1.75, 2.61, 4.33 |
| [1 0 1] | 61.7 | 6.30 | 13.2 to 13.7 | 0.21 to 0.40 | 1.96, 1.97, 4.97 |
| [1 0 −1] | 33.8 | 5.38 | 11.7 to 24.8 | 0.14 to 0.68 | 1.83, 2.57, 4.25 |
| [0 1 1] | 41.8 | 7.68 | 10.0 to 20.0 | 0.22 to 0.46 | 1.65, 2.52, 4.31 |
| [1 1 1] | 41.6 | 7.46 | 11.6 to 23.7 | 0.13 to 0.56 | 1.80, 2.61, 4.54 |
| [1 1 −1] | 46.5 | 6.26 | 11.8 to 13.4 | 0.18 to 0.53 | 1.83, 2.06, 4.48 |

Over all directions, given as Cartesian unit vectors, Young's modulus runs from 29.5 GPa along (0.20, 0.93, 0.32) to 86.6 GPa along (0.58, 0.00, 0.82), and the linear compressibility runs from 5.03 per TPa along (-0.52, 0.00, 0.85) to 10.68 per TPa along (0.00, 1.00, 0.00). The shear modulus runs from 9.7 to 30.8 GPa, and Poisson's ratio from 0.06 to 0.71.

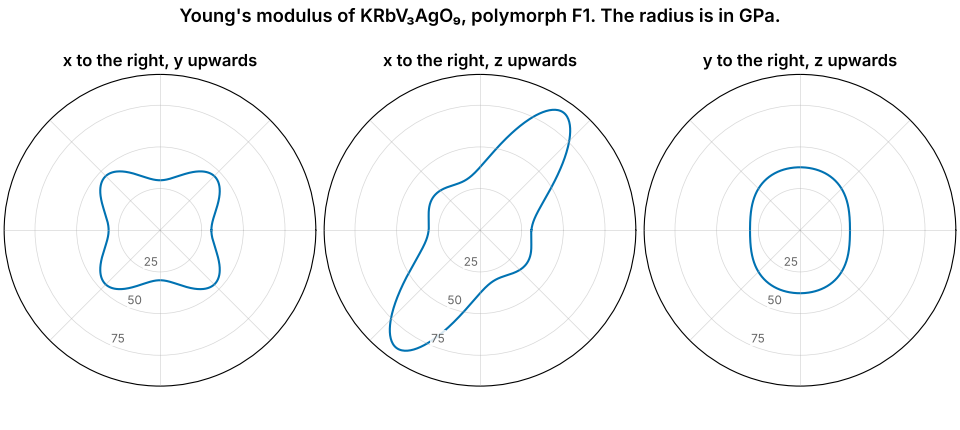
Young's modulus of polymorph F1 along each direction in the three Cartesian planes. An isotropic solid would give three equal circles. Over all directions, in these planes or not, it runs from 29.5 to 86.6 GPa.

### Sound and the Debye temperature

With the standard atomic masses, the cell's 2117.00 u in 937.14 Å³ make a density ρ of 3.751 g/cm³. In a polycrystal the longitudinal speed is √((K + 4G/3)/ρ) = 4.255 km/s and the transverse √(G/ρ) = 2.100 km/s. With these as v_l and v_t, Debye's mean speed is v = [(2/v_t³ + 1/v_l³)/3]^(−1/3) = 2.358 km/s. Averaging the single crystal's own 1/v³ over directions gives 2.302 km/s instead. With 60 atoms in the cell, Debye's wave number is k_D = (6π² N/V)^(1/3) = 1.5593 per Å, and the Debye temperature is ħ k_D v/k_B = 281 K. It governs the lattice's heat capacity at low temperatures, and ignores the optical branches.

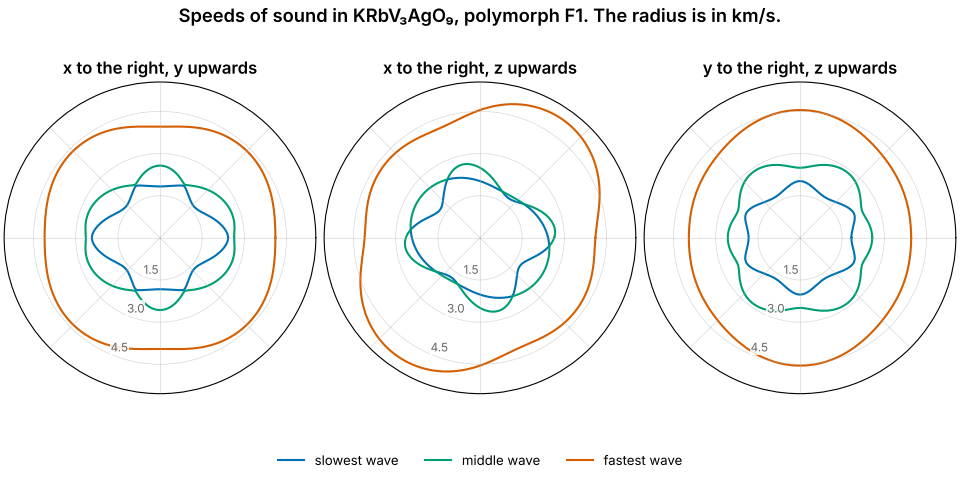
The phase speeds of the three sound waves of polymorph F1 along each direction in the three Cartesian planes. In these planes the slowest falls to 1.64 km/s, and the fastest reaches 5.13 km/s.

For error bars, the working above was repeated on 1,000 tensors. In each, every independent constant was shifted by a Gaussian draw with a standard deviation of 0.52 GPa. The noise in the pressure, 0.16 GPa, was drawn once for all the constants whose indices are both at most 3, and separately for each that has one such index. Half the range that holds the middle 68% of the results gives K = 45.9 ± 0.3 GPa, G = 16.5 ± 0.2 GPa, a Young's modulus of 44.3 ± 0.5 GPa, a Poisson's ratio of 0.339 ± 0.002, a longitudinal speed of 4.26 ± 0.01 km/s, a transverse speed of 2.10 ± 0.01 km/s and a Debye temperature of 281 ± 2 K. These leave out the uncertainty of Hill's mean itself, which the bounds put within ±0.5 GPa for K and ±1.9 GPa for G.

### Films

A film that is held to a substrate has an equal strain e in its plane and no stress on its faces. Its energy per volume is M e², where M is the plane's biaxial modulus, and its strain along the normal is proportional to e. The tensor gives these for the low-index planes:

| plane | biaxial modulus (GPa) | normal strain over e | energy at a misfit of 2% (meV/atom) |
| --- | --- | --- | --- |
| (1 0 0) | 54.5 | -1.14 | 2.1 |
| (0 1 0) | 72.7 | -1.15 | 2.8 |
| (0 0 1) | 53.0 | -1.12 | 2.1 |
| (1 1 0) | 64.6 | -1.17 | 2.5 |
| (1 0 1) | 88.4 | -0.60 | 3.4 |
| (1 0 −1) | 53.4 | -1.16 | 2.1 |
| (0 1 1) | 59.8 | -1.17 | 2.3 |
| (1 1 1) | 60.2 | -1.15 | 2.3 |
| (1 1 −1) | 82.5 | -0.84 | 3.2 |

### How far to trust it

These are the constants of a perfect crystal at 0 K without vibrations. Warming usually softens a crystal, and pores soften a polycrystal much more. No error bar here covers the functional's own error.

## Compression and biaxial strain of KRbV3AgO9, polymorph F1

The elastic constants hold for small strains. These calculations go further, to see how the crystal stiffens under pressure, which of its bonds give way, and what it would cost to hold it to a substrate. They also follow its gap.

This polymorph has several orderings, and the values are for one of them: F1-1, 60 atoms in C2/c, standing for 81% of the weight at 300 K.

### The set-up

The settings and the unstrained structure are those of the elastic constants: VASP with plane waves up to 600 eV and r²SCAN+rVV10, in a cell of 60 atoms with a 2×2×2 k-mesh. There is no spin polarisation or spin–orbit coupling. Normal stresses first have the finite basis's offset taken off, which the strained cells put at 0.645 GPa, with tension positive, times the unstrained volume over the cell's own. The unstrained cell keeps a stress of -0.035 -0.042 -0.050 0.000 -0.002 0.000 GPa, with tension positive and in the order xx, yy, zz, yz, xz, xy. All pressures, stresses and energies here are counted from the unstrained cell's. A gap is the least over the k-mesh and the two k-points at which an earlier k-mesh had its band edges, so an edge that moved elsewhere, or to another k-point that was equivalent before the strain, would be missed. The k-points are in the calculated cell's reciprocal vectors. A relaxation starts from a guess in the open learned potential PET-OMat, as far as that stays near the start, and DFT takes it to forces under 10 meV/Å, or 20 after eight points. One that doesn't get there may end by repeating its best geometry. For each point the listings have VASP's last cycle, its energy in eV and its stress, and then the largest force. The stress is in kbar, in the order xx, yy, zz, xy, yz, zx, and is positive in compression, so a tenth of the mean of the first three is a pressure in GPa. The unstrained cell's last point was:

```
DAV:  14    -0.709055058327E+03   -0.13802E-07   -0.19847E-07  2160   0.397E-03
   1 F= -.70905506E+03 E0= -.70905506E+03  d E =-.181744E-34
  in kB      -6.10068    -6.02825    -5.94992     0.00000    -0.00000     0.01855
```

The levels, in eV, are:

```
on the mesh  k = 0.5000 0.0000 0.5000  highest filled 2.1216  lowest empty 4.3518
on the mesh  k = 0.0000 0.0000 0.0000  highest filled 2.1182  lowest empty 4.2730
at an edge   k = -0.3333 0.3333 0.0000  highest filled 2.1199  lowest empty 4.3519
at an edge   k = 0.0000 0.0000 0.0000  highest filled 2.1182  lowest empty 4.2731
```

The gap is 4.2730 − 2.1216 = 2.1514 eV.

### Under pressure

At each pressure the cell and the atoms relax to the least enthalpy, E + PV. The cell keeps its atoms and whatever symmetry it has, so a transition that needs a larger or less symmetric one would not show. Space groups are those found within 0.01 Å.

At a target of 1.50 GPa the points were:

```
point 1
DAV:  17    -0.707297543093E+03   -0.10933E-05   -0.19230E-05  4545   0.253E-02
   1 F= -.70729754E+03 E0= -.70729754E+03  d E =-.296130E-44
  in kB       9.13182     1.00918     6.56384     0.00000    -0.00000    -2.49196
  largest force 626.0 meV/Å
point 2
DAV:  16    -0.708103318591E+03    0.11939E-05   -0.23534E-05  5250   0.259E-02
   1 F= -.70810332E+03 E0= -.70810332E+03  d E =-.118839E-17
  in kB       7.23094     3.76791     6.58322     0.00000    -0.00000    -0.72757
  largest force 443.7 meV/Å
point 3
DAV:  17    -0.708527404153E+03    0.26755E-05   -0.83442E-06  3420   0.239E-02
   1 F= -.70852740E+03 E0= -.70852740E+03  d E =-.171047E-21
  in kB       3.06038    -2.95178     3.55417    -0.00000    -0.00000     0.74772
  largest force 451.8 meV/Å
point 4
DAV:  17    -0.708800175267E+03    0.19106E-05   -0.10565E-05  3750   0.248E-02
   1 F= -.70880018E+03 E0= -.70880018E+03  d E =-.114946E-16
  in kB       5.37134     3.29401     7.47667     0.00000    -0.00000    -0.31409
  largest force 281.8 meV/Å
point 5
DAV:  16    -0.708810704031E+03    0.37966E-06   -0.21269E-05  4335   0.331E-02
   1 F= -.70881070E+03 E0= -.70881070E+03  d E =-.859457E-19
  in kB       8.17883     3.51572     4.29905    -0.00000    -0.00000     1.68649
  largest force 751.7 meV/Å
point 6
DAV:  15    -0.708841505965E+03    0.30095E-06   -0.20923E-05  4575   0.313E-02
   1 F= -.70884151E+03 E0= -.70884151E+03  d E =-.823819E-24
  in kB       8.62411    10.12935    11.63001     0.00000    -0.00000    -2.07716
  largest force 117.0 meV/Å
point 7
DAV:  16    -0.708876344541E+03   -0.40156E-06   -0.27236E-06  3105   0.147E-02
   1 F= -.70887634E+03 E0= -.70887634E+03  d E =-.292403E-20
  in kB       8.72006     8.30866    10.34177     0.00000    -0.00000    -0.94415
  largest force 99.4 meV/Å
point 8
DAV:  15    -0.708902818704E+03    0.14167E-05   -0.15929E-05  3990   0.245E-02
   1 F= -.70890282E+03 E0= -.70890282E+03  d E =-.299579E-16
  in kB       6.93843     4.57930     7.07635    -0.00000    -0.00000     0.34545
  largest force 152.5 meV/Å
point 9
DAV:  15    -0.708883176586E+03   -0.20247E-05   -0.10284E-05  3990   0.219E-02
   1 F= -.70888318E+03 E0= -.70888318E+03  d E =-.269142E-31
  in kB       9.41189     9.41140     8.52289    -0.00000    -0.00000     0.42967
  largest force 358.5 meV/Å
point 10
DAV:  14    -0.708901463004E+03   -0.26331E-06   -0.17385E-05  4140   0.262E-02
   1 F= -.70890146E+03 E0= -.70890146E+03  d E =-.862508E-24
  in kB      10.54281    11.86115     9.87967     0.00000    -0.00000    -0.14303
  largest force 248.8 meV/Å
point 11
DAV:  12    -0.708908547475E+03    0.15833E-05   -0.15490E-05  4065   0.423E-02
   1 F= -.70890855E+03 E0= -.70890855E+03  d E =-.660147E-21
  in kB       8.93996     8.89767     9.59966     0.00000    -0.00000    -0.26241
  largest force 29.7 meV/Å
point 12
DAV:  11    -0.708916925774E+03   -0.96952E-06   -0.14805E-05  3825   0.278E-02
   1 F= -.70891693E+03 E0= -.70891693E+03  d E =-.340166E-21
  in kB       9.00792     9.23769     9.13167     0.00000    -0.00000    -0.04292
  largest force 57.3 meV/Å
point 13
DAV:  11    -0.708918169453E+03    0.22379E-05   -0.13206E-05  3675   0.256E-02
   1 F= -.70891817E+03 E0= -.70891817E+03  d E =-.193368E-20
  in kB       8.77695     8.56712     8.34781    -0.00000    -0.00000     0.27510
  largest force 52.7 meV/Å
point 14
DAV:  11    -0.708919322880E+03   -0.23580E-05   -0.22162E-05  4530   0.285E-02
   1 F= -.70891932E+03 E0= -.70891932E+03  d E =-.401418E-20
  in kB       8.49547     8.33765     8.55361     0.00000    -0.00000    -0.14556
  largest force 59.3 meV/Å
point 15
DAV:  11    -0.708917134340E+03   -0.11833E-05   -0.12303E-05  3855   0.255E-02
   1 F= -.70891713E+03 E0= -.70891713E+03  d E =-.306895E-20
  in kB       8.77273     8.75314     8.75536     0.00000    -0.00000     0.01647
  largest force 20.0 meV/Å
point 16
DAV:  10    -0.708915850667E+03   -0.19580E-05   -0.55130E-06  3120   0.222E-02
   1 F= -.70891585E+03 E0= -.70891585E+03  d E =-.355229E-20
  in kB       8.80421     8.90326     9.00512     0.00000    -0.00000    -0.09908
  largest force 32.0 meV/Å
point 17
DAV:   9    -0.708916680264E+03    0.66841E-06   -0.12751E-05  3765   0.318E-02
   1 F= -.70891668E+03 E0= -.70891668E+03  d E =-.752302E-20
  in kB       8.73098     8.80618     8.87812    -0.00000    -0.00000     0.02530
  largest force 11.7 meV/Å
```

The last point's cell, positions and forces are:

```
  volume of cell :      908.59
      direct lattice vectors                 reciprocal lattice vectors
     8.487161947 -5.091944741 -0.012529096     0.058941422 -0.098194310  0.019586031
     8.487161947  5.091944741 -0.012529096     0.058941422  0.098194310  0.019586031
    -3.494861327 -0.000000000 10.517296795     0.000140432  0.000000000  0.095128131

 POSITION                                       TOTAL-FORCE (eV/Angst)
 -----------------------------------------------------------------------------------
     13.36829      0.03186      5.17918        -0.000396      0.003193     -0.000620
     10.55977      0.11954      7.08833        -0.000292      0.001080      0.000709
      4.48209     -0.28601      8.97213        -0.000480      0.006617     -0.001775
      2.91969     -0.11954      3.40391         0.000292     -0.001080     -0.000709
      3.60014     -2.73495      4.13081         0.000331      0.001368      0.000647
      3.63232     -2.80772      8.10780        -0.001531      0.000209     -0.001531
      9.87932      2.73495      6.36143        -0.000331     -0.001368     -0.000647
      5.91027     -2.55195      5.80072        -0.000037     -0.000170     -0.000946
      6.06974     -3.66510      3.19317         0.000202      0.000351      0.002450
      9.47205      1.72446      8.96445         0.002457     -0.001639     -0.000186
      7.40973      3.66510      7.29907        -0.000202     -0.000351     -0.002450
      8.56109     -1.85616      5.02876         0.000446     -0.001211     -0.000741
      1.17226      0.11954      8.66256         0.000292      0.001080     -0.000709
      1.85860      0.03186      0.05441         0.000396      0.003193      0.000620
     12.30720     -0.11954      1.82968        -0.000292     -0.001080      0.000709
      7.24994     -0.28601      6.77876         0.000480      0.006617      0.001775
      8.09971     -2.80772      7.64308         0.001531      0.000209      0.001531
     11.62675     -2.73495      1.10278        -0.000331      0.001368     -0.000647
      5.82176     -2.55195      9.95017         0.000037     -0.000170      0.000946
      1.85271      2.73495      9.38946         0.000331     -0.001368      0.000647
      2.25998      1.72446      6.78644        -0.002457     -0.001639      0.000186
      9.15716     -3.66510      2.04042        -0.000202      0.000351     -0.002450
      6.66580     -1.85616      0.20483        -0.000446     -0.001211      0.000741
      4.32230      3.66510      8.45181         0.000202     -0.000351      0.002450
      8.99737      0.28601      1.52011         0.000480     -0.006617      0.001775
      6.22952      0.28601      3.71348        -0.000480     -0.006617     -0.001775
      0.11117     -0.03186      5.31305         0.000396     -0.003193      0.000620
     11.62086     -0.03186     10.43783        -0.000396     -0.003193     -0.000620
      7.65770      2.55195      0.54207        -0.000037      0.000170     -0.000946
      7.56919      2.55195      4.69152         0.000037      0.000170      0.000946
      5.37975      2.80772      2.84916        -0.001531     -0.000209     -0.001531
      9.84714      2.80772      2.38443         0.001531     -0.000209      0.001531
      6.81366      1.85616     10.28741         0.000446      0.001211     -0.000741
      4.91837      1.85616      5.46348        -0.000446      0.001211      0.000741
     11.21948     -1.72446      3.70580         0.002457      0.001639     -0.000186
      4.00741     -1.72446      1.52779        -0.002457      0.001639      0.000186
      5.86602     -4.50012      7.87544        -0.000000     -0.000547      0.000000
      5.86602      1.65224      7.87544         0.000000     -0.001542      0.000000
      7.61345     -1.65224      2.61680        -0.000000      0.001542     -0.000000
      7.61345      4.50012      2.61680        -0.000000      0.000547     -0.000000
      5.13591     -3.56980      4.54070         0.003993     -0.001053      0.001580
     10.48960      1.65612      7.66677        -0.002095      0.000942      0.003487
      4.24890     -1.82295      9.48256        -0.000135     -0.000406      0.002286
      2.98986     -1.65612      2.82547         0.002095     -0.000942     -0.003487
      1.24243      1.65612      8.08412         0.002095      0.000942     -0.003487
     10.09098     -3.56980      0.69289        -0.003993     -0.001053     -0.001580
     12.23704     -1.65612      2.40812        -0.002095     -0.000942      0.003487
      7.48313     -1.82295      6.26832         0.000135     -0.000406     -0.002286
      9.23056      1.82295      1.00968         0.000135      0.000406     -0.002286
      5.99633      1.82295      4.22391        -0.000135      0.000406      0.002286
      8.34355      3.56980      5.95154        -0.003993      0.001053     -0.001580
      3.38848      3.56980      9.79935         0.003993      0.001053      0.001580
      9.73116      0.57580      4.34640         0.000707     -0.000568      0.001392
      3.74831     -0.57580      6.14584        -0.000707      0.000568     -0.001392
      7.98373     -0.57580      9.60504         0.000707      0.000568      0.001392
      5.49574      0.57580      0.88719        -0.000707     -0.000568     -0.001392
     11.93606     -1.49827      6.10900         0.005116      0.006903     -0.007873
      1.54340      1.49827      4.38323        -0.005116     -0.006903      0.007873
     -0.20403     -1.49827      9.64188        -0.005116      0.006903      0.007873
     13.68349      1.49827      0.85036         0.005116     -0.006903     -0.007873
 -----------------------------------------------------------------------------------
    total drift:                               -0.000000      0.000000     -0.000000
```

The levels, in eV, are:

```
on the mesh  k = 0.5000 0.0000 0.5000  highest filled 2.4594  lowest empty 4.6069
on the mesh  k = 0.0000 0.0000 0.0000  highest filled 2.4484  lowest empty 4.5233
at an edge   k = -0.3333 0.3333 0.0000  highest filled 2.4566  lowest empty 4.6042
at an edge   k = 0.0000 0.0000 0.0000  highest filled 2.4483  lowest empty 4.5234
```

The gap is 4.5233 − 2.4594 = 2.0639 eV.

At a target of 3.00 GPa the points were:

```
point 1
DAV:  16    -0.706529640595E+03   -0.16110E-05   -0.21399E-05  4590   0.269E-02
   1 F= -.70652964E+03 E0= -.70652964E+03  d E =-.686066E-51
  in kB      19.64159    16.12595    17.55487     0.00000    -0.00000    -2.47394
  largest force 518.4 meV/Å
point 2
DAV:  15    -0.707241795611E+03   -0.33594E-06   -0.17666E-05  4620   0.294E-02
   1 F= -.70724180E+03 E0= -.70724180E+03  d E =-.269842E-16
  in kB      22.19554    18.41193    21.73484     0.00000    -0.00000    -0.62560
  largest force 288.8 meV/Å
point 3
DAV:  18    -0.707758916220E+03   -0.10614E-05   -0.10397E-05  3855   0.214E-02
   1 F= -.70775892E+03 E0= -.70775892E+03  d E =-.235174E-15
  in kB      15.04857    13.97772    19.09371    -0.00000    -0.00000     0.70511
  largest force 609.1 meV/Å
point 4
DAV:  18    -0.708137023048E+03   -0.13839E-05   -0.13415E-05  4170   0.252E-02
   1 F= -.70813702E+03 E0= -.70813702E+03  d E =-.118159E-18
  in kB      15.01821    17.03160    23.24846     0.00000    -0.00000    -1.09926
  largest force 566.8 meV/Å
point 5
DAV:  20    -0.708320125162E+03   -0.20544E-06   -0.27500E-06  2970   0.156E-02
   1 F= -.70832013E+03 E0= -.70832013E+03  d E =-.113806E-11
  in kB      21.91105    22.92768    27.28896     0.00000    -0.00000    -2.88880
  largest force 507.7 meV/Å
point 6
DAV:  14    -0.708451680058E+03   -0.36108E-06   -0.21323E-05  5085   0.304E-02
   1 F= -.70845168E+03 E0= -.70845168E+03  d E =-.148924E-11
  in kB      22.59525    22.79110    25.22076     0.00000    -0.00000    -1.68322
  largest force 161.9 meV/Å
point 7
DAV:  16    -0.708556021056E+03   -0.11428E-05   -0.11864E-05  3945   0.245E-02
   1 F= -.70855602E+03 E0= -.70855602E+03  d E =-.371127E-11
  in kB      20.17235    17.84465    22.75870     0.00000    -0.00000    -0.19930
  largest force 270.9 meV/Å
point 8
DAV:  16    -0.708534024352E+03   -0.11695E-06   -0.20026E-05  4560   0.239E-02
   1 F= -.70853402E+03 E0= -.70853402E+03  d E =-.420897E-14
  in kB      24.72866    22.62761    24.64280    -0.00000    -0.00000    -0.39736
  largest force 149.7 meV/Å
point 9
DAV:  13    -0.708529593048E+03    0.14670E-05   -0.13308E-05  3945   0.322E-02
   1 F= -.70852959E+03 E0= -.70852959E+03  d E =-.207292E-16
  in kB      25.34600    28.26176    28.07638    -0.00000    -0.00000    -1.39095
  largest force 200.7 meV/Å
point 10
DAV:  15    -0.708566711204E+03   -0.16538E-07   -0.12188E-05  3705   0.281E-02
   1 F= -.70856671E+03 E0= -.70856671E+03  d E =-.621133E-26
  in kB      22.66157    22.11680    20.18687    -0.00000    -0.00000     2.08150
  largest force 273.0 meV/Å
point 11
DAV:  13    -0.708564460419E+03   -0.59857E-06   -0.21301E-05  4035   0.397E-02
   1 F= -.70856446E+03 E0= -.70856446E+03  d E =-.159883E-11
  in kB      22.16871    21.59936    23.71842     0.00000    -0.00000    -0.26213
  largest force 163.1 meV/Å
point 12
DAV:  12    -0.708568755054E+03    0.10445E-06   -0.63536E-06  3390   0.288E-02
   1 F= -.70856876E+03 E0= -.70856876E+03  d E =-.531988E-13
  in kB      23.23676    23.99605    23.33832    -0.00000    -0.00000     0.20820
  largest force 83.2 meV/Å
point 13
DAV:  12    -0.708574037930E+03    0.25078E-05   -0.74492E-06  3420   0.285E-02
   1 F= -.70857404E+03 E0= -.70857404E+03  d E =-.158212E-12
  in kB      23.32547    23.08491    23.13555    -0.00000    -0.00000     0.19041
  largest force 31.9 meV/Å
point 14
DAV:  12    -0.708567920043E+03   -0.56987E-06   -0.94742E-06  3645   0.280E-02
   1 F= -.70856792E+03 E0= -.70856792E+03  d E =-.137614E-12
  in kB      23.74930    23.73341    23.88537    -0.00000    -0.00000     0.11263
  largest force 43.0 meV/Å
point 15
DAV:  12    -0.708568846399E+03   -0.76692E-06   -0.11736E-05  3600   0.290E-02
   1 F= -.70856885E+03 E0= -.70856885E+03  d E =-.102539E-11
  in kB      22.86977    23.20406    23.44426    -0.00000    -0.00000     0.19381
  largest force 60.9 meV/Å
point 16
DAV:  11    -0.708567918653E+03   -0.26551E-05   -0.29565E-05  4500   0.359E-02
   1 F= -.70856792E+03 E0= -.70856792E+03  d E =-.244112E-12
  in kB      23.40080    23.69705    23.59301     0.00000    -0.00000     0.01385
  largest force 15.6 meV/Å
```

The last point's cell, positions and forces are:

```
  volume of cell :      884.30
      direct lattice vectors                 reciprocal lattice vectors
     8.443823471 -5.017411051 -0.028440468     0.059281658 -0.099652987  0.019825805
     8.443823471  5.017411051 -0.028440468     0.059281658  0.099652987  0.019825805
    -3.494221425 -0.000000000 10.448162902     0.000322736  0.000000000  0.095818540

 POSITION                                       TOTAL-FORCE (eV/Angst)
 -----------------------------------------------------------------------------------
     13.33887      0.00332      5.12590         0.003839     -0.009808     -0.000072
     10.47328      0.08060      7.02159         0.000332      0.000026     -0.001728
      4.39923     -0.22836      8.90853         0.003103     -0.004728      0.000740
      2.92015     -0.08060      3.36970        -0.000332     -0.000026      0.001728
      3.56970     -2.70564      4.10508         0.004902     -0.007358      0.001459
      3.60921     -2.76972      8.03150        -0.002188      0.000757      0.000692
      9.82373      2.70564      6.28620        -0.004902      0.007358     -0.001459
      5.86377     -2.48435      5.75948         0.004069     -0.000426     -0.001359
      6.04466     -3.60628      3.15214        -0.004124      0.001692      0.003857
      9.41422      1.69837      8.89082        -0.003103     -0.001913      0.001147
      7.34877      3.60628      7.23914         0.004124     -0.001692     -0.003857
      8.51950     -1.83391      4.96969        -0.001024      0.001215      0.001498
      1.17304      0.08060      8.59378        -0.000332      0.000026      0.001728
      1.80166      0.00332      0.04130        -0.003839     -0.009808      0.000072
     12.22039     -0.08060      1.79751         0.000332     -0.000026     -0.001728
      7.24709     -0.22836      6.70683        -0.003103     -0.004728     -0.000740
      8.03710     -2.76972      7.58386         0.002188      0.000757     -0.000692
     11.57084     -2.70564      1.06212        -0.004902     -0.007358     -0.001459
      5.78254     -2.48435      9.85588        -0.004069     -0.000426      0.001359
      1.82259      2.70564      9.32916         0.004902      0.007358      0.001459
      2.23210      1.69837      6.72455         0.003103     -0.001913     -0.001147
      9.09588     -3.60628      2.01506         0.004124      0.001692     -0.003857
      6.62103     -1.83391      0.19751         0.001024      0.001215     -0.001498
      4.29755      3.60628      8.37622        -0.004124     -0.001692      0.003857
      8.99420      0.22836      1.48275        -0.003103      0.004728     -0.000740
      6.14634      0.22836      3.68445         0.003103      0.004728      0.000740
      0.05455     -0.00332      5.26538        -0.003839      0.009808      0.000072
     11.59176     -0.00332     10.34998         0.003839      0.009808     -0.000072
      7.61088      2.48435      0.53540         0.004069      0.000426     -0.001359
      7.52965      2.48435      4.63180        -0.004069      0.000426      0.001359
      5.35632      2.76972      2.80742        -0.002188     -0.000757      0.000692
      9.78421      2.76972      2.35978         0.002188     -0.000757     -0.000692
      6.77239      1.83391     10.19378        -0.001024     -0.001215      0.001498
      4.87392      1.83391      5.42159         0.001024     -0.001215     -0.001498
     11.16133     -1.69837      3.66673        -0.003103      0.001913      0.001147
      3.97921     -1.69837      1.50047         0.003103      0.001913     -0.001147
      5.82316     -4.42041      7.80768         0.000000     -0.004495      0.000000
      5.82316      1.62161      7.80768        -0.000000      0.005119     -0.000000
      7.57027     -1.62161      2.58360        -0.000000     -0.005119      0.000000
      7.57027      4.42041      2.58360         0.000000      0.004495     -0.000000
      5.11680     -3.52054      4.50177         0.000216      0.009765     -0.008849
     10.42162      1.62181      7.58949         0.003721      0.003724     -0.003401
      4.20078     -1.77374      9.40685         0.000345     -0.002603     -0.000638
      2.97181     -1.62181      2.80180        -0.003721     -0.003724      0.003401
      1.22470      1.62181      8.02588        -0.003721      0.003724      0.003401
     10.02374     -3.52054      0.66543        -0.000216      0.009765      0.008849
     12.16873     -1.62181      2.36540         0.003721     -0.003724     -0.003401
      7.44554     -1.77374      6.20852        -0.000345     -0.002603      0.000638
      9.19265      1.77374      0.98443        -0.000345      0.002603      0.000638
      5.94789      1.77374      4.18277         0.000345      0.002603     -0.000638
      8.27663      3.52054      5.88952        -0.000216     -0.009765      0.008849
      3.36969      3.52054      9.72585         0.000216     -0.009765     -0.008849
      9.67936      0.56832      4.29512        -0.003492      0.001700     -0.003137
      3.71407     -0.56832      6.09616         0.003492     -0.001700      0.003137
      7.93224     -0.56832      9.51920        -0.003492     -0.001700     -0.003137
      5.46118      0.56832      0.87208         0.003492      0.001700      0.003137
     11.86827     -1.46877      6.04171         0.009494      0.007199      0.010113
      1.52516      1.46877      4.34957        -0.009494     -0.007199     -0.010113
     -0.22195     -1.46877      9.57366        -0.009494      0.007199     -0.010113
     13.61538      1.46877      0.81763         0.009494     -0.007199      0.010113
 -----------------------------------------------------------------------------------
    total drift:                                0.000000      0.000000     -0.000000
```

The levels, in eV, are:

```
on the mesh  k = 0.5000 0.0000 0.5000  highest filled 2.7533  lowest empty 4.8439
on the mesh  k = 0.0000 0.0000 0.0000  highest filled 2.7293  lowest empty 4.7577
at an edge   k = -0.3333 0.3333 0.0000  highest filled 2.7472  lowest empty 4.8311
at an edge   k = 0.0000 0.0000 0.0000  highest filled 2.7293  lowest empty 4.7577
```

The gap is 4.7577 − 2.7533 = 2.0044 eV.

At a target of 7.00 GPa the points were:

```
point 1
DAV:  17    -0.705047819172E+03   -0.17660E-05   -0.18147E-05  4500   0.235E-02
   1 F= -.70504782E+03 E0= -.70504782E+03  d E =-.983285E-29
  in kB      53.30583    30.99176    41.57267     0.00000     0.00000     1.27669
  largest force 832.2 meV/Å
point 2
DAV:  16    -0.705649777560E+03   -0.16030E-05   -0.81872E-06  3510   0.213E-02
   1 F= -.70564978E+03 E0= -.70564978E+03  d E =-.311366E-14
  in kB      63.81676    54.31279    57.54132     0.00000     0.00000     0.48587
  largest force 323.6 meV/Å
point 3
DAV:  22    -0.706149257597E+03   -0.83128E-07   -0.53558E-06  3465   0.191E-02
   1 F= -.70614926E+03 E0= -.70614926E+03  d E =-.471788E-12
  in kB      53.19176    48.53948    55.36493     0.00000     0.00000     1.53777
  largest force 731.6 meV/Å
point 4
DAV:  21    -0.706295506108E+03    0.14507E-05   -0.43337E-06  3240   0.204E-02
   1 F= -.70629551E+03 E0= -.70629551E+03  d E =-.309695E-16
  in kB      57.51430    62.85987    68.95856     0.00000     0.00000    -3.42182
  largest force 492.3 meV/Å
point 5
DAV:  14    -0.706526132238E+03    0.10214E-05   -0.17775E-05  4125   0.330E-02
   1 F= -.70652613E+03 E0= -.70652613E+03  d E =-.251204E-24
  in kB      65.33495    67.25242    71.60170     0.00000     0.00000    -4.61120
  largest force 413.2 meV/Å
point 6
DAV:  16    -0.706746701674E+03   -0.58672E-06   -0.10512E-05  3675   0.306E-02
   1 F= -.70674670E+03 E0= -.70674670E+03  d E =-.344349E-15
  in kB      58.73817    56.56660    58.80812     0.00000     0.00000    -0.21082
  largest force 307.0 meV/Å
point 7
DAV:  16    -0.706878316340E+03   -0.53203E-06   -0.82594E-06  3420   0.206E-02
   1 F= -.70687832E+03 E0= -.70687832E+03  d E =-.908154E-16
  in kB      58.53152    55.89476    60.68039     0.00000     0.00000    -1.07130
  largest force 243.4 meV/Å
point 8
DAV:  13    -0.706773728428E+03    0.29322E-05   -0.20212E-05  4695   0.352E-02
   1 F= -.70677373E+03 E0= -.70677373E+03  d E =-.612574E-12
  in kB      66.03520    67.49102    67.92005     0.00000     0.00000    -0.76158
  largest force 284.1 meV/Å
point 9
DAV:  13    -0.706842657394E+03   -0.12869E-05   -0.29958E-05  4665   0.312E-02
   1 F= -.70684266E+03 E0= -.70684266E+03  d E =-.592330E-21
  in kB      63.84225    63.83354    63.68519     0.00000     0.00000     0.72341
  largest force 79.6 meV/Å
point 10
DAV:  13    -0.706902777314E+03    0.62900E-06   -0.11866E-05  3825   0.272E-02
   1 F= -.70690278E+03 E0= -.70690278E+03  d E =-.171360E-20
  in kB      61.67148    61.29567    62.60526     0.00000     0.00000    -0.30953
  largest force 80.3 meV/Å
point 11
DAV:  15    -0.706928482765E+03   -0.52393E-06   -0.40251E-06  3240   0.191E-02
   1 F= -.70692848E+03 E0= -.70692848E+03  d E =-.178823E-20
  in kB      61.56271    61.08783    61.88901     0.00000     0.00000     0.04829
  largest force 77.1 meV/Å
point 12
DAV:  12    -0.706882426601E+03   -0.12105E-05   -0.12684E-05  3795   0.330E-02
   1 F= -.70688243E+03 E0= -.70688243E+03  d E =-.291758E-22
  in kB      63.44510    65.22218    63.99111     0.00000     0.00000     0.12837
  largest force 102.4 meV/Å
point 13
DAV:  10    -0.706887053954E+03    0.29394E-05   -0.87257E-06  3285   0.381E-02
   1 F= -.70688705E+03 E0= -.70688705E+03  d E =-.362954E-21
  in kB      63.45109    63.60411    63.41682     0.00000     0.00000     0.04645
  largest force 30.5 meV/Å
point 14
DAV:  11    -0.706906049961E+03   -0.13526E-05   -0.19943E-05  3960   0.371E-02
   1 F= -.70690605E+03 E0= -.70690605E+03  d E =-.523298E-21
  in kB      62.63206    62.80107    62.79656     0.00000     0.00000    -0.00462
  largest force 23.5 meV/Å
point 15
DAV:  12    -0.706911505306E+03    0.23594E-05   -0.62265E-06  3330   0.255E-02
   1 F= -.70691151E+03 E0= -.70691151E+03  d E =-.217660E-21
  in kB      62.55826    62.60423    62.79251     0.00000     0.00000     0.08582
  largest force 21.6 meV/Å
point 16
DAV:  11    -0.706899196107E+03   -0.59752E-06   -0.96200E-06  3585   0.279E-02
   1 F= -.70689920E+03 E0= -.70689920E+03  d E =-.231754E-21
  in kB      63.14454    63.16748    63.22438     0.00000     0.00000     0.03994
  largest force 20.1 meV/Å
```

The last point's cell, positions and forces are:

```
  volume of cell :      830.58
      direct lattice vectors                 reciprocal lattice vectors
     8.366273612 -4.824965444 -0.091178464     0.059987511 -0.103627685  0.020530391
     8.366273612  4.824965444 -0.091178464     0.059987511  0.103627685  0.020530391
    -3.534160856  0.000000000 10.326423624     0.001059335 -0.000000000  0.097201499

 POSITION                                       TOTAL-FORCE (eV/Angst)
 -----------------------------------------------------------------------------------
     13.34563     -0.11177      4.93633        -0.000525     -0.004128      0.000879
     10.24382      0.00667      6.83516        -0.000848      0.006467      0.003561
      4.21062     -0.11724      8.78736         0.001591      0.007041     -0.000652
      2.95457     -0.00667      3.30891         0.000848     -0.006467     -0.003561
      3.50826     -2.66794      4.05494        -0.001391      0.000903     -0.000480
      3.51722     -2.67761      7.86384        -0.004170      0.000357      0.000843
      9.69013      2.66794      6.08913         0.001391     -0.000903      0.000480
      5.77442     -2.35830      5.65329        -0.002097      0.000981      0.000901
      5.97905     -3.45663      3.02172         0.005644     -0.000892     -0.003408
      9.26109      1.64263      8.69800         0.000622     -0.001341     -0.000423
      7.21933      3.45663      7.12234        -0.005644      0.000892      0.003408
      8.43213     -1.77984      4.81789        -0.000011     -0.001078      0.002995
      1.18749      0.00667      8.47212         0.000848      0.006467     -0.003561
      1.61984     -0.11177      0.04452         0.000525     -0.004128     -0.000879
     12.01090     -0.00667      1.67195        -0.000848     -0.006467      0.003561
      7.22069     -0.11724      6.51992        -0.001591      0.007041      0.000652
      7.91409     -2.67761      7.44344         0.004170      0.000357     -0.000843
     11.45721     -2.66794      0.92592         0.001391      0.000903      0.000480
      5.65689     -2.35830      9.65399         0.002097      0.000981     -0.000901
      1.74118      2.66794      9.21815        -0.001391     -0.000903     -0.000480
      2.17022      1.64263      6.60928        -0.000622     -0.001341      0.000423
      8.98641     -3.45663      1.95913        -0.005644     -0.000892      0.003408
      6.53333     -1.77984      0.16296         0.000011     -0.001078     -0.002995
      4.21197      3.45663      8.18494         0.005644      0.000892     -0.003408
      8.98777      0.11724      1.35670        -0.001591     -0.007041      0.000652
      5.97770      0.11724      3.62415         0.001591     -0.007041     -0.000652
     -0.14724      0.11177      5.20773         0.000525      0.004128     -0.000879
     11.57855      0.11177     10.09954        -0.000525      0.004128      0.000879
      7.54150      2.35830      0.49008        -0.002097     -0.000981      0.000901
      7.42397      2.35830      4.49078         0.002097     -0.000981     -0.000901
      5.28430      2.67761      2.70063        -0.004170     -0.000357      0.000843
      9.68117      2.67761      2.28023         0.004170     -0.000357     -0.000843
      6.66505      1.77984      9.98110        -0.000011      0.001078      0.002995
      4.76625      1.77984      5.32617         0.000011      0.001078     -0.002995
     11.02817     -1.64263      3.53478         0.000622      0.001341     -0.000423
      3.93730     -1.64263      1.44607        -0.000622      0.001341      0.000423
      5.71565     -4.22247      7.65364        -0.000000     -0.006478     -0.000000
      5.71565      1.53610      7.65364         0.000000      0.003850      0.000000
      7.48273     -1.53610      2.49043        -0.000000     -0.003850     -0.000000
      7.48273      4.22247      2.49043        -0.000000      0.006478      0.000000
      5.09164     -3.42469      4.39379        -0.002536      0.006060      0.000243
     10.24171      1.55526      7.38531         0.004548     -0.002424     -0.001566
      4.06088     -1.67652      9.25164        -0.005331     -0.005005      0.001497
      2.95668     -1.55526      2.75875        -0.004548      0.002424      0.001566
      1.18960      1.55526      7.92196        -0.004548     -0.002424      0.001566
      9.87383     -3.42469      0.58707         0.002536      0.006060     -0.000243
     12.00879     -1.55526      2.22210         0.004548      0.002424     -0.001566
      7.37043     -1.67652      6.05564         0.005331     -0.005005     -0.001497
      9.13751      1.67652      0.89243         0.005331      0.005005     -0.001497
      5.82796      1.67652      4.08843        -0.005331      0.005005      0.001497
      8.10675      3.42469      5.75028         0.002536     -0.006060     -0.000243
      3.32456      3.42469      9.55700        -0.002536     -0.006060      0.000243
      9.54025      0.55992      4.14692        -0.000100      0.003046     -0.001661
      3.65813     -0.55992      5.99714         0.000100     -0.003046      0.001661
      7.77317     -0.55992      9.31014        -0.000100     -0.003046     -0.001661
      5.42521      0.55992      0.83393         0.000100      0.003046      0.001661
     11.71738     -1.35294      5.84407         0.015275      0.003418      0.012652
      1.48101      1.35294      4.30000        -0.015275     -0.003418     -0.012652
     -0.28607     -1.35294      9.46321        -0.015275      0.003418     -0.012652
     13.48446      1.35294      0.68086         0.015275     -0.003418      0.012652
 -----------------------------------------------------------------------------------
    total drift:                                0.000000     -0.000000     -0.000000
```

The levels, in eV, are:

```
on the mesh  k = 0.5000 0.5000 0.5000  highest filled 3.4122  lowest empty 5.4072
on the mesh  k = 0.0000 0.0000 0.0000  highest filled 3.4099  lowest empty 5.3497
at an edge   k = -0.3333 0.3333 0.0000  highest filled 3.3993  lowest empty 5.3970
at an edge   k = 0.0000 0.0000 0.0000  highest filled 3.4099  lowest empty 5.3497
```

The gap is 5.3497 − 3.4122 = 1.9375 eV.

Together, the points are:

| pressure (GPa) | volume (Å³/atom) | energy (meV/atom) | a, b, c (Å) | space group | gap (eV) | Ag–O (Å) | K–O (Å) | Rb–O (Å) | V–O (Å) |
| --- | --- | --- | --- | --- | --- | --- | --- | --- | --- |
| 0.000 | 15.619 | 0.00 | 17.1133, 10.3401, 11.1595 | C2/c | 2.151 | 2.4166 | 2.7508 | 2.9503 | 1.7231 |
| 1.503 | 15.143 | 2.31 | 16.9743, 10.1839, 11.0828 | C2/c | 2.064 | 2.3868 | 2.7143 | 2.9094 | 1.7205 |
| 2.998 | 14.738 | 8.12 | 16.8877, 10.0348, 11.0170 | C2/c | 2.004 | 2.3609 | 2.6818 | 2.8757 | 1.7184 |
| 7.003 | 13.843 | 35.93 | 16.7335, 9.6499, 10.9145 | C2/c | 1.938 | 2.3133 | 2.6162 | 2.8054 | 1.7136 |

By 7.00 GPa the crystal's lengths have changed by -3.94% on average, and its mean bond lengths by -4.27% for Ag–O, -4.89% for K–O, -4.91% for Rb–O and -0.55% for V–O. The columns of bonds follow the same pairs of atoms at every pressure, those that at rest are within 1.2 times an atom's nearest distance and under 1 Å longer than the sum of the covalent radii, or else under 1.1 times that sum, counting only a cation's distances to anions.

The Birch–Murnaghan equation of third order is P = (3K/2)(x⁷ − x⁵)[1 + (3/4)(K′ − 4)(x² − 1)], with x = (V₀/V)^(1/3). With V₀ held at 15.619 Å³/atom, a fit to 4 points gives K = 46.1 ± 0.3 GPa and K′ = 3.81 ± 0.12, where the error bars are the standard errors of the fit. It returns the pressures 0.000 1.514 2.990 7.004 GPa, and misses none by more than 0.011. A single crystal under pressure has the same stress everywhere, so K should equal Reuss's bound from the elastic tensor, which is 45.4 GPa.

The parabola through the three points nearest to zero pressure gives the gap a slope of -67.4 ± 4.1 meV/GPa. Against the logarithm of the volume the slope, which is the gap's deformation potential, is +3.16 ± 0.06 eV. The error bar is the largest change as further points join the fit.

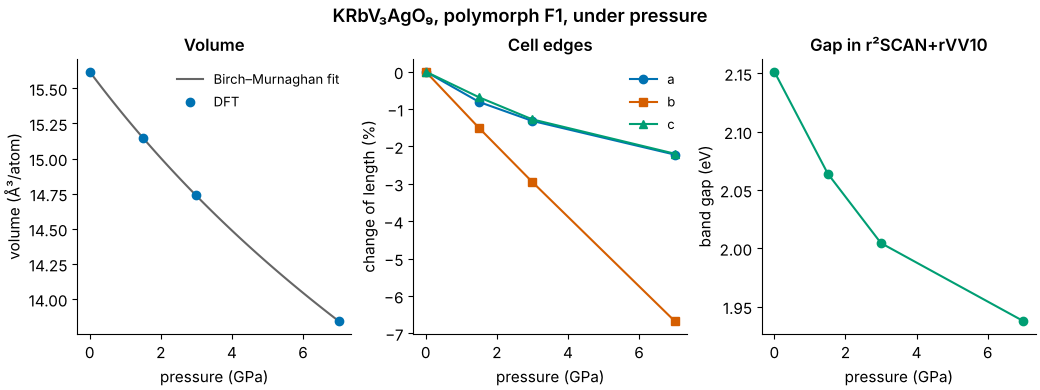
The volume of polymorph F1 against pressure (left), and the change in its cell's edges (middle) and its gap in DFT (right). That is the conventional C2/c cell of these runs, whose a, b and c at rest are 17.11, 10.34 and 11.16 Å. At 7.00 GPa the volume is 11.4% smaller than at rest.

### As a strained film

The (0 0 1) planes are the lattice's most widely spaced, with the normal (0.00, 0.00, 1.00), and are the one orientation tried for a film. That plane is stretched or squeezed equally in all directions, as a substrate would hold it, with a positive misfit for a stretch, while the atoms, the thickness and the tilt of the cell's third axis relax. The cell is bulk crystal, with no surface or interface.

At a misfit of -2.0% the points were:

```
point 1
DAV:  17    -0.708346843417E+03   -0.20915E-05   -0.20047E-05  4290   0.268E-02
   1 F= -.70834684E+03 E0= -.70834684E+03  d E =-.862237E-16
  in kB      46.39670    65.59649    35.53743     0.00000    -0.00000    -3.49090
  largest force 1397.5 meV/Å
point 2
DAV:  18    -0.708846705302E+03   -0.53766E-06   -0.46887E-06  3180   0.186E-02
   1 F= -.70884671E+03 E0= -.70884671E+03  d E =-.697562E-30
  in kB      16.40889    20.01990     3.35729     0.00000    -0.00000    -0.85365
  largest force 222.6 meV/Å
point 3
DAV:  25    -0.708903475356E+03   -0.85003E-06   -0.24855E-06  2925   0.165E-02
   1 F= -.70890348E+03 E0= -.70890348E+03  d E =-.119973E-20
  in kB       7.97655     8.59692    -2.79231     0.00000    -0.00000    -0.78718
  largest force 54.4 meV/Å
point 4
DAV:  16    -0.708881714432E+03   -0.70458E-06   -0.59211E-06  3510   0.195E-02
   1 F= -.70888171E+03 E0= -.70888171E+03  d E =-.372978E-17
  in kB       0.66382    -3.63718   -10.18240     0.00000     0.00000    -0.44557
  largest force 281.9 meV/Å
point 5
DAV:  14    -0.708916298311E+03   -0.11482E-05   -0.16635E-05  4320   0.444E-02
   1 F= -.70891630E+03 E0= -.70891630E+03  d E =-.269131E-22
  in kB       7.34570     7.36414    -3.36015     0.00000    -0.00000    -0.79248
  largest force 27.7 meV/Å
point 6
DAV:  11    -0.708920645979E+03    0.22087E-05   -0.21029E-05  4710   0.377E-02
   1 F= -.70892065E+03 E0= -.70892065E+03  d E =-.212467E-23
  in kB       5.07747     4.86941    -6.64937     0.00000     0.00000    -0.41759
  largest force 37.2 meV/Å
point 7
DAV:  14    -0.708921876327E+03    0.28032E-06   -0.87988E-06  3495   0.215E-02
   1 F= -.70892188E+03 E0= -.70892188E+03  d E =-.345579E-20
  in kB       3.04981     4.06787    -6.33491    -0.00000     0.00000     0.19971
  largest force 69.1 meV/Å
point 8
DAV:  14    -0.708923548642E+03    0.10870E-06   -0.12428E-05  3915   0.206E-02
   1 F= -.70892355E+03 E0= -.70892355E+03  d E =-.111567E-21
  in kB       2.09843     3.09949    -6.27908    -0.00000     0.00000     0.44238
  largest force 47.0 meV/Å
point 9
DAV:  11    -0.708926532825E+03   -0.74528E-06   -0.20730E-05  4485   0.371E-02
   1 F= -.70892653E+03 E0= -.70892653E+03  d E =-.233247E-23
  in kB       3.75495     3.79451    -6.36966     0.00000     0.00000    -0.12479
  largest force 57.1 meV/Å
point 10
DAV:  12    -0.708929033787E+03   -0.15793E-06   -0.60591E-06  3255   0.278E-02
   1 F= -.70892903E+03 E0= -.70892903E+03  d E =-.109661E-22
  in kB       3.97595     4.70104    -6.09512     0.00000     0.00000    -0.11410
  largest force 19.6 meV/Å
```

The last point's cell, positions and forces are:

```
  volume of cell :      923.08
      direct lattice vectors                 reciprocal lattice vectors
     8.385521126 -5.066626200 -0.077149837     0.059805108 -0.098684999  0.019403714
     8.385521126  5.066626200 -0.077149837     0.059805108  0.098684999  0.019403714
    -3.535112881 -0.000000000 10.895739008     0.000846928  0.000000000  0.092053782

 POSITION                                       TOTAL-FORCE (eV/Angst)
 -----------------------------------------------------------------------------------
     13.09832      0.00499      5.23846        -0.002677     -0.013724     -0.007350
     10.37419      0.09947      7.23795         0.001821     -0.004577     -0.007273
      4.38916     -0.29859      9.25490         0.005175      0.005532     -0.003456
      2.86174     -0.09947      3.50349        -0.001821      0.004577      0.007273
      3.53152     -2.70532      4.24044        -0.000929     -0.001452     -0.001810
      3.48899     -2.79540      8.38915         0.003938      0.001160      0.002057
      9.70440      2.70532      6.50100         0.000929      0.001452      0.001810
      5.80298     -2.58703      5.95588        -0.001214     -0.004336      0.005107
      5.99160     -3.69255      3.33968        -0.004197     -0.002940     -0.004484
      9.20935      1.68778      9.09614        -0.003372      0.000483      0.003143
      7.24433      3.69255      7.40176         0.004197      0.002940      0.004484
      8.42375     -1.82898      5.15450         0.005998      0.002192     -0.001189
      1.09418      0.09947      8.95136        -0.001821     -0.004577      0.007273
      1.90517      0.00499      0.05511         0.002677     -0.013724      0.007350
     12.14175     -0.09947      1.79008         0.001821      0.004577     -0.007273
      7.07921     -0.29859      6.93441        -0.005175      0.005532      0.003456
      7.97938     -2.79540      7.80016        -0.003938      0.001160     -0.002057
     11.47196     -2.70532      1.05313         0.000929     -0.001452      0.001810
      5.66539     -2.58703     10.23343         0.001214     -0.004336     -0.005107
      1.76397      2.70532      9.68831        -0.000929      0.001452     -0.001810
      2.25902      1.68778      7.09317         0.003372      0.000483     -0.003143
      9.01189     -3.69255      1.95389         0.004197     -0.002940      0.004484
      6.57973     -1.82898      0.13907        -0.005998      0.002192      0.001189
      4.22404      3.69255      8.78755        -0.004197      0.002940     -0.004484
      8.84677      0.29859      1.48654        -0.005175     -0.005532      0.003456
      6.15672      0.29859      3.80703         0.005175     -0.005532     -0.003456
      0.13761     -0.00499      5.50298         0.002677      0.013724      0.007350
     11.33076     -0.00499     10.68633        -0.002677      0.013724     -0.007350
      7.57054      2.58703      0.50801        -0.001214      0.004336      0.005107
      7.43295      2.58703      4.78556         0.001214      0.004336     -0.005107
      5.25655      2.79540      2.94128         0.003938     -0.001160      0.002057
      9.74694      2.79540      2.35229        -0.003938     -0.001160     -0.002057
      6.65619      1.82898     10.60237         0.005998     -0.002192     -0.001189
      4.81218      1.82898      5.58694        -0.005998     -0.002192      0.001189
     10.97691     -1.68778      3.64827        -0.003372     -0.000483      0.003143
      4.02658     -1.68778      1.64530         0.003372     -0.000483     -0.003143
      5.73419     -4.44580      8.09465        -0.000000      0.000176      0.000000
      5.73419      1.66710      8.09465        -0.000000      0.002047     -0.000000
      7.50174     -1.66710      2.64678         0.000000     -0.002047      0.000000
      7.50174      4.44580      2.64678        -0.000000     -0.000176      0.000000
      5.03800     -3.58125      4.66943         0.008338      0.009938      0.014679
     10.26696      1.62914      7.82986        -0.000020     -0.002666     -0.001883
      4.10575     -1.82339      9.77565        -0.010223     -0.002194      0.009331
      2.96897     -1.62914      2.91158         0.000020      0.002666      0.001883
      1.20142      1.62914      8.35945         0.000020     -0.002666      0.001883
      9.96548     -3.58125      0.62414        -0.008338      0.009938     -0.014679
     12.03451     -1.62914      2.38199        -0.000020      0.002666     -0.001883
      7.36263     -1.82339      6.41366         0.010223     -0.002194     -0.009331
      9.13018      1.82339      0.96579         0.010223      0.002194     -0.009331
      5.87330      1.82339      4.32778        -0.010223      0.002194      0.009331
      8.19792      3.58125      6.07201        -0.008338     -0.009938     -0.014679
      3.27045      3.58125     10.11730         0.008338     -0.009938      0.014679
      9.56400      0.60988      4.40896         0.001961      0.000921      0.001256
      3.67193     -0.60988      6.33248        -0.001961     -0.000921     -0.001256
      7.79644     -0.60988      9.85683         0.001961     -0.000921      0.001256
      5.43949      0.60988      0.88461        -0.001961      0.000921     -0.001256
     11.72228     -1.52334      6.22465        -0.000308      0.001514     -0.008717
      1.51365      1.52334      4.51679         0.000308     -0.001514      0.008717
     -0.25391     -1.52334      9.96466         0.000308      0.001514      0.008717
     13.48983      1.52334      0.77678        -0.000308     -0.001514     -0.008717
 -----------------------------------------------------------------------------------
    total drift:                               -0.000000      0.000000     -0.000000
```

The levels, in eV, are:

```
on the mesh  k = 0.0000 0.0000 0.0000  highest filled 2.3376  lowest empty 4.3513
at an edge   k = -0.3333 0.3333 0.0000  highest filled 2.3300  lowest empty 4.4532
at an edge   k = 0.0000 0.0000 0.0000  highest filled 2.3375  lowest empty 4.3513
```

The gap is 4.3513 − 2.3376 = 2.0137 eV.

At a misfit of +2.0% the points were:

```
point 1
DAV:  16    -0.708435779851E+03   -0.25958E-05   -0.21222E-05  4575   0.260E-02
   1 F= -.70843578E+03 E0= -.70843578E+03  d E =-.199934E-22
  in kB     -49.40895   -65.09977   -39.78139    -0.00000     0.00000     3.18210
  largest force 1204.3 meV/Å
point 2
DAV:  37    -0.708895163152E+03    0.71189E-05   -0.29897E-05  2970   0.651E-02
   1 F= -.70889516E+03 E0= -.70889516E+03  d E =-.706499E-18
  in kB     -23.93831   -24.89689   -12.70852    -0.00000     0.00000     0.21599
  largest force 91.6 meV/Å
point 3
DAV:  15    -0.708932931297E+03    0.17013E-05   -0.24728E-05  4965   0.371E-02
   1 F= -.70893293E+03 E0= -.70893293E+03  d E =-.322817E-77
  in kB     -16.72805   -16.80108    -6.56966    -0.00000     0.00000     0.75409
  largest force 34.5 meV/Å
point 4
DAV:  12    -0.708937361016E+03   -0.12747E-05   -0.23964E-05  4245   0.390E-02
   1 F= -.70893736E+03 E0= -.70893736E+03  d E =-.341265E-64
  in kB     -16.20180   -15.60931    -5.34622    -0.00000     0.00000    -0.02335
  largest force 25.5 meV/Å
point 5
DAV:   9    -0.708938017272E+03   -0.51907E-06   -0.11774E-05  3705   0.255E-02
   1 F= -.70893802E+03 E0= -.70893802E+03  d E =-.450726E-59
  in kB     -16.33002   -15.76506    -5.62087    -0.00000     0.00000    -0.06281
  largest force 17.2 meV/Å
point 6
DAV:  15    -0.708936062932E+03    0.39906E-06   -0.10124E-05  3510   0.178E-02
   1 F= -.70893606E+03 E0= -.70893606E+03  d E =-.178401E-52
  in kB     -17.02779   -16.48137    -6.82636     0.00000     0.00000    -0.18981
  largest force 46.7 meV/Å
point 7
DAV:  12    -0.708938404210E+03    0.28674E-05   -0.17012E-05  3780   0.363E-02
   1 F= -.70893840E+03 E0= -.70893840E+03  d E =-.298643E-54
  in kB     -16.52728   -15.91304    -5.96540    -0.00000     0.00000    -0.10028
  largest force 30.1 meV/Å
point 8
DAV:  11    -0.708938231359E+03   -0.83649E-06   -0.75728E-06  3105   0.230E-02
   1 F= -.70893823E+03 E0= -.70893823E+03  d E =-.506939E-53
  in kB     -16.53266   -15.96737    -6.05609    -0.00000     0.00000    -0.04166
  largest force 6.6 meV/Å
```

The last point's cell, positions and forces are:

```
  volume of cell :      955.29
      direct lattice vectors                 reciprocal lattice vectors
     8.727823473 -5.273427200  0.062539636     0.057149511 -0.094815000  0.019334263
     8.727823473  5.273427200  0.062539636     0.057149511  0.094815000  0.019334263
    -3.502437439 -0.000000000 10.352739318    -0.000690466  0.000000000  0.096359201

 POSITION                                       TOTAL-FORCE (eV/Angst)
 -----------------------------------------------------------------------------------
     13.71686      0.17486      5.26532         0.000423      0.002182     -0.001736
     10.95250      0.19581      7.16088        -0.000129      0.003919      0.001081
      4.70591     -0.37695      8.85231         0.000163     -0.000350      0.000071
      3.00071     -0.19581      3.31694         0.000129     -0.003919     -0.001081
      3.77656     -2.76467      4.10049         0.002641     -0.000092     -0.000676
      3.78930     -2.88749      8.02359        -0.002172     -0.000268      0.000885
     10.17664      2.76467      6.37733        -0.002641      0.000092      0.000676
      6.14946     -2.63703      5.78286         0.001143     -0.001165     -0.001735
      6.23975     -3.76188      3.19177        -0.000506     -0.000039      0.003286
      9.87975      1.84220      9.01663         0.000616     -0.001171     -0.006469
      7.71346      3.76188      7.28605         0.000506      0.000039     -0.003286
      8.80847     -1.92421      5.03653        -0.001586     -0.000286      0.001657
      1.24949      0.19581      8.49331         0.000129      0.003919     -0.001081
      1.98756      0.17486      0.03613        -0.000423      0.002182      0.001736
     12.70372     -0.19581      1.98451        -0.000129     -0.003919      0.001081
      7.49608     -0.37695      6.80188        -0.000163     -0.000350     -0.000071
      8.41269     -2.88749      7.63060         0.002172     -0.000268     -0.000885
     11.92786     -2.76467      1.20096        -0.002641     -0.000092      0.000676
      6.05253     -2.63703      9.87133        -0.001143     -0.001165      0.001735
      2.02535      2.76467      9.27686         0.002641      0.000092     -0.000676
      2.32224      1.84220      6.63756        -0.000616     -0.001171      0.006469
      9.46468     -3.76188      2.10968         0.000506     -0.000039     -0.003286
      6.89595     -1.92421      0.26492         0.001586     -0.000286     -0.001657
      4.48853      3.76188      8.36814        -0.000506      0.000039      0.003286
      9.24730      0.37695      1.62551        -0.000163      0.000350     -0.000071
      6.45713      0.37695      3.67594         0.000163      0.000350      0.000071
      0.23635     -0.17486      5.21250        -0.000423     -0.002182      0.001736
     11.96564     -0.17486     10.44169         0.000423     -0.002182     -0.001736
      7.90068      2.63703      0.60649         0.001143      0.001165     -0.001735
      7.80375      2.63703      4.69496        -0.001143      0.001165      0.001735
      5.54052      2.88749      2.84722        -0.002172      0.000268      0.000885
     10.16391      2.88749      2.45423         0.002172      0.000268     -0.000885
      7.05726      1.92421     10.21290        -0.001586      0.000286      0.001657
      5.14474      1.92421      5.44129         0.001586      0.000286     -0.001657
     11.63097     -1.84220      3.84026         0.000616      0.001171     -0.006469
      4.07346     -1.84220      1.46119        -0.000616      0.001171      0.006469
      6.10100     -4.71641      7.82709         0.000000     -0.001092      0.000000
      6.10100      1.68429      7.82709        -0.000000     -0.000025      0.000000
      7.85221     -1.68429      2.65072        -0.000000      0.000025      0.000000
      7.85221      4.71641      2.65072        -0.000000      0.001092     -0.000000
      5.29886     -3.62334      4.53959        -0.000404      0.001388     -0.000454
     10.87372      1.74640      7.69518         0.000335      0.000355      0.005227
      4.47330     -1.91009      9.37681        -0.000797     -0.000793      0.000897
      3.07949     -1.74640      2.78263        -0.000335     -0.000355     -0.005227
      1.32827      1.74640      7.95900        -0.000335      0.000355     -0.005227
     10.40557     -3.62334      0.76186         0.000404      0.001388      0.000454
     12.62494     -1.74640      2.51881         0.000335     -0.000355      0.005227
      7.72869     -1.91009      6.27738         0.000797     -0.000793     -0.000897
      9.47991      1.91009      1.10101         0.000797      0.000793     -0.000897
      6.22452      1.91009      4.20044        -0.000797      0.000793      0.000897
      8.65435      3.62334      5.93823         0.000404     -0.001388      0.000454
      3.54764      3.62334      9.71596        -0.000404     -0.001388     -0.000454
     10.12067      0.53788      4.39763         0.000207      0.000264     -0.000205
      3.83254     -0.53788      6.08019        -0.000207     -0.000264      0.000205
      8.36945     -0.53788      9.57400         0.000207     -0.000264     -0.000205
      5.58376      0.53788      0.90382        -0.000207      0.000264      0.000205
     12.36764     -1.53117      6.15618        -0.004682     -0.000411     -0.003206
      1.58557      1.53117      4.32164         0.004682      0.000411      0.003206
     -0.16565     -1.53117      9.49801         0.004682     -0.000411      0.003206
     14.11886      1.53117      0.97981        -0.004682      0.000411     -0.003206
 -----------------------------------------------------------------------------------
    total drift:                               -0.000000      0.000000     -0.000000
```

The levels, in eV, are:

```
on the mesh  k = 0.5000 0.5000 0.0000  highest filled 1.8967  lowest empty 4.2025
on the mesh  k = 0.0000 0.0000 0.0000  highest filled 1.8874  lowest empty 4.1687
at an edge   k = -0.3333 0.3333 0.0000  highest filled 1.8769  lowest empty 4.2206
at an edge   k = 0.0000 0.0000 0.0000  highest filled 1.8876  lowest empty 4.1687
```

The gap is 4.1687 − 1.8967 = 2.2720 eV.

The stress that the unstrained cell keeps does work on any strain, which would favour one sign. So the strain energy is the energy less V₀ σ₀:ε, where ε is the whole strain of the relaxed cell. Together, the points are:

| misfit (%) | energy (meV/atom) | strain energy (meV/atom) | from the elastic tensor (meV/atom) | mean tension in the plane (GPa) | strain along the normal (%) | space group | gap (eV) |
| --- | --- | --- | --- | --- | --- | --- | --- |
| -2.0 | 2.10 | 2.07 | 2.07 | -1.050 | 2.56 | C2/c | 2.014 |
| 0.0 | 0.00 | 0.00 | 0.00 | 0.000 | 0.00 | C2/c | 2.151 |
| 2.0 | 1.95 | 2.00 | 2.07 | 1.031 | -2.02 | C2/c | 2.272 |

The elastic tensor gives this plane a biaxial modulus M of 53.0 GPa, an energy of M e² per volume, and a strain along the normal of -1.12 e. The strain energies depart from that as the response stops being linear.

A strain can split a band edge or change which band it is, so the gap's slope is given for each side, from the unstrained point and the nearest other. For each 1% by which the misfit rises it is +69 meV when squeezed and +60 meV when stretched.

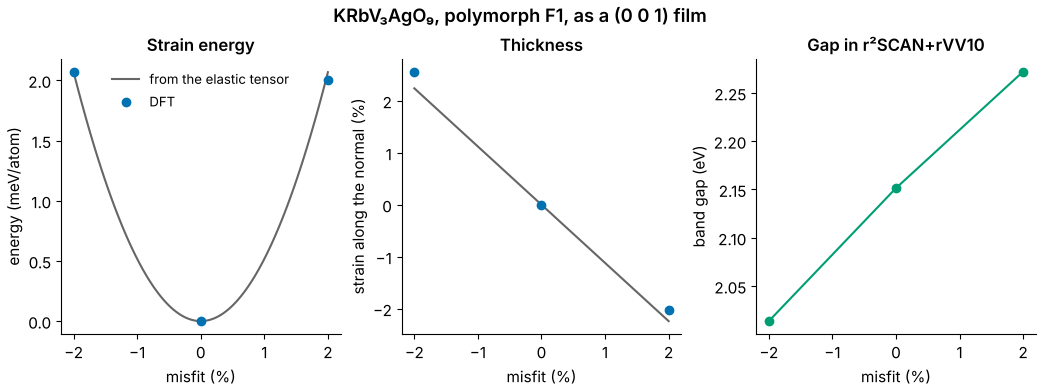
The strain energy of polymorph F1 when its (0 0 1) plane is stretched or squeezed equally in all directions (left), and its strain along the normal (middle) and its gap in DFT (right). The grey lines are what the elastic tensor predicts.

### How far to trust it

The error bars are those of the fits, and leave out the functional's error and the effect of temperature. These runs follow this polymorph alone, in its own cell and symmetry, so they would miss most transitions. These gaps are those of r²SCAN+rVV10, which are usually too small, so their changes mean more than their sizes.

## Ideal strength of KRbV3AgO9, polymorph F1

The ideal strength is the highest stress that a perfect crystal bears before it gives way. A real one fails at its flaws far sooner, but the ideal strength sets the limit, and shows which bonds go first and whether shear or tension is the easier way to fail.

This polymorph has several orderings, and the values are for one of them: F1-1, 60 atoms in C2/c, standing for 81% of the weight at 300 K.

The settings and the unstrained structure are those of the elastic constants: VASP with plane waves up to 600 eV and r²SCAN+rVV10, in a cell of 60 atoms with a 2×2×2 k-mesh. There is no spin polarisation or spin–orbit coupling. A load is applied in steps, each to the last one's relaxed cell. One strain is imposed, and the other five and the atoms relax until those stresses match the unstrained cell's, to forces under 10 meV/Å, or 20 after eight points. A relaxation starts from a guess in the open learned potential PET-OMat, where that stays near the start. That guess could break a bond too soon, so where the stress falls by over 3% straight after its highest, the step is done again without it. A load ends once its stress has fallen by about 2% from its highest, or after twelve steps, or at a step that doesn't settle. So only the first peak is found, which may be a slip or a change of structure rather than a fracture. The first pull is across the most widely spaced planes. The shear slides the most widely spaced planes along their shortest repeat, in one sense only. The cell keeps whatever symmetry the load leaves it, so a weaker way of failing that breaks that symmetry, or needs a larger cell, would be missed. The numbers of k-points and of points in the Fourier grids stay as they were, so along a stretch the k-mesh gets finer and the grids coarser.

For each point the listings have VASP's last cycle, its energy in eV and its stress, and then the largest force. The stress is in kbar, in the order xx, yy, zz, xy, yz, zx, and is positive in compression. In the tables it is multiplied by −0.1 and resolved on the load. It is the true stress, and the strain is the engineering one. Normal stresses first have the finite basis's offset taken off, which is 0.645 GPa, with tension positive, times the unstrained volume over the cell's own. The unstrained cell keeps a stress of -0.035 -0.042 -0.050 0.000 -0.002 0.000 GPa, with tension positive and in the order xx, yy, zz, yz, xz, xy. Indices are the conventional cell's, and Cartesian directions refer to the frame that has x along a and y along b. The unstrained cell's last point was:

```
DAV:  14    -0.709055058327E+03   -0.13802E-07   -0.19847E-07  2160   0.397E-03
   1 F= -.70905506E+03 E0= -.70905506E+03  d E =-.181744E-34
  in kB      -6.10068    -6.02825    -5.94992     0.00000    -0.00000     0.01855
```

Gaps are followed on the k-mesh alone, whose points are in the calculated cell's reciprocal vectors, so the true one may be smaller.

The levels, in eV, are:

```
on the mesh  k = 0.5000 0.0000 0.5000  highest filled 2.1216  lowest empty 4.3518
on the mesh  k = 0.0000 0.0000 0.0000  highest filled 2.1182  lowest empty 4.2730
```

The gap is 4.2730 − 2.1216 = 2.1514 eV.

### The pull across (0 0 1)

In Cartesian axes the pull is along (0.00, 0.00, 1.00). Each step adds a strain of 4% to the last cell. Step 2, where the stress falls, started without a guess.

Step 1:

```
point 1
DAV:  23    -0.708194874092E+03    0.68482E-06   -0.26744E-05  4680   0.307E-02
   1 F= -.70819487E+03 E0= -.70819487E+03  d E =-.134176E-28
  in kB     -41.85338   -36.83538   -77.32165     0.00000    -0.00000    12.17288
  largest force 1612.3 meV/Å
point 2
DAV:  17    -0.708842270471E+03    0.77370E-06   -0.26571E-06  2970   0.150E-02
   1 F= -.70884227E+03 E0= -.70884227E+03  d E =-.618168E-44
  in kB     -12.06377   -10.50403   -29.28049    -0.00000    -0.00000    -2.25536
  largest force 91.3 meV/Å
point 3
DAV:  15    -0.708909675538E+03   -0.20494E-06   -0.27204E-05  5280   0.426E-02
   1 F= -.70890968E+03 E0= -.70890968E+03  d E =-.992407E-32
  in kB      -7.80200    -7.36228   -20.06011    -0.00000    -0.00000    -0.28899
  largest force 48.6 meV/Å
point 4
DAV:  15    -0.708917377815E+03    0.81920E-07   -0.28516E-05  5640   0.461E-02
   1 F= -.70891738E+03 E0= -.70891738E+03  d E =-.392590E-33
  in kB      -5.16107    -4.86272   -15.91020     0.00000    -0.00000     0.27233
  largest force 43.0 meV/Å
point 5
DAV:  12    -0.708918540096E+03    0.25086E-05   -0.19403E-05  4695   0.433E-02
   1 F= -.70891854E+03 E0= -.70891854E+03  d E =-.706703E-28
  in kB      -6.73447    -7.12021   -15.61358     0.00000    -0.00000     0.33776
  largest force 46.2 meV/Å
point 6
DAV:  11    -0.708920453993E+03    0.67633E-06   -0.22283E-05  5115   0.399E-02
   1 F= -.70892045E+03 E0= -.70892045E+03  d E =-.131059E-29
  in kB      -5.89204    -5.81428   -15.90355     0.00000    -0.00000     0.04155
  largest force 15.2 meV/Å
point 7
DAV:  11    -0.708920453362E+03    0.35344E-06   -0.14155E-05  3795   0.290E-02
   1 F= -.70892045E+03 E0= -.70892045E+03  d E =-.503284E-30
  in kB      -6.02392    -5.97786   -16.15304     0.00000    -0.00000     0.04701
  largest force 16.9 meV/Å
point 8
DAV:  10    -0.708920417053E+03    0.24035E-06   -0.56713E-06  3195   0.245E-02
   1 F= -.70892042E+03 E0= -.70892042E+03  d E =-.834458E-29
  in kB      -6.12340    -6.03098   -16.09833     0.00000    -0.00000     0.07922
  largest force 8.7 meV/Å
```

The last point's cell, positions and forces are:

```
  volume of cell :      944.29
      direct lattice vectors                 reciprocal lattice vectors
     8.369931305 -5.121242053 -0.077726616     0.059915494 -0.097632565  0.019151317
     8.369931305  5.121242053 -0.077726616     0.059915494  0.097632565  0.019151317
    -3.531240606  0.000000000 11.047596652     0.000843084 -0.000000000  0.090786907

 POSITION                                       TOTAL-FORCE (eV/Angst)
 -----------------------------------------------------------------------------------
     13.00934      0.01423      5.29260        -0.000593      0.000724      0.001114
     10.36153      0.12376      7.33812        -0.000261     -0.000629      0.000307
      4.42510     -0.35080      9.38622        -0.002690      0.001073      0.001877
      2.84709     -0.12376      3.55403         0.000261      0.000629     -0.000307
      3.52977     -2.71989      4.30046         0.000150      0.000921      0.000085
      3.45957     -2.82207      8.52111        -0.000069      0.000138     -0.000394
      9.67885      2.71989      6.59168        -0.000150     -0.000921     -0.000085
      5.79616     -2.66209      6.04573         0.000581      0.000566     -0.000248
      5.98169     -3.74764      3.42464         0.000911      0.000920      0.000257
      9.14883      1.70793      9.18010        -0.000887      0.000718      0.000162
      7.22694      3.74764      7.46751        -0.000911     -0.000920     -0.000257
      8.40242     -1.84591      5.24167         0.000044     -0.000097      0.000359
      1.08147      0.12376      9.07782         0.000261     -0.000629     -0.000307
      1.96490      0.01423      0.07575         0.000593      0.000724     -0.001114
     12.12715     -0.12376      1.81432        -0.000261      0.000629      0.000307
      7.01790     -0.35080      7.02972         0.002690      0.001073     -0.001877
      7.98343     -2.82207      7.89483         0.000069      0.000138      0.000394
     11.44447     -2.71989      1.06789        -0.000150      0.000921     -0.000085
      5.64684     -2.66209     10.37021        -0.000581      0.000566      0.000248
      1.76415      2.71989      9.82426         0.000150     -0.000921      0.000085
      2.29417      1.70793      7.23584         0.000887      0.000718     -0.000162
      8.99256     -3.74764      1.94371        -0.000911      0.000920     -0.000257
      6.57183     -1.84591      0.12667        -0.000044     -0.000097     -0.000359
      4.21607      3.74764      8.94843         0.000911     -0.000920      0.000257
      8.78352      0.35080      1.50592         0.002690     -0.001073     -0.001877
      6.19072      0.35080      3.86242        -0.002690     -0.001073      0.001877
      0.19928     -0.01423      5.59955         0.000593     -0.000724     -0.001114
     11.24372     -0.01423     10.81640        -0.000593     -0.000724      0.001114
      7.56178      2.66209      0.52193         0.000581     -0.000566     -0.000248
      7.41246      2.66209      4.84641        -0.000581     -0.000566      0.000248
      5.22519      2.82207      2.99731        -0.000069     -0.000138     -0.000394
      9.74905      2.82207      2.37103         0.000069     -0.000138      0.000394
      6.63680      1.84591     10.76547         0.000044      0.000097      0.000359
      4.80621      1.84591      5.65047        -0.000044      0.000097     -0.000359
     10.91445     -1.70793      3.65630        -0.000887     -0.000718      0.000162
      4.05979     -1.70793      1.71205         0.000887     -0.000718     -0.000162
      5.72150     -4.49954      8.20797        -0.000000      0.002095      0.000000
      5.72150      1.69293      8.20797        -0.000000      0.005006      0.000000
      7.48712     -1.69293      2.68417         0.000000     -0.005006     -0.000000
      7.48712      4.49954      2.68417         0.000000     -0.002095     -0.000000
      5.01519     -3.62804      4.74415        -0.001540     -0.004645     -0.004872
     10.23179      1.65097      7.93210        -0.000011      0.003987      0.002632
      4.09944     -1.86654      9.91054         0.003380     -0.000731      0.001455
      2.97683     -1.65097      2.96005         0.000011     -0.003987     -0.002632
      1.21121      1.65097      8.48385         0.000011      0.003987     -0.002632
      9.95906     -3.62804      0.62419         0.001540     -0.004645      0.004872
     11.99741     -1.65097      2.40830        -0.000011     -0.003987      0.002632
      7.34356     -1.86654      6.50540        -0.003380     -0.000731     -0.001455
      9.10918      1.86654      0.98161        -0.003380      0.000731     -0.001455
      5.86506      1.86654      4.38674         0.003380      0.000731      0.001455
      8.19344      3.62804      6.14799         0.001540      0.004645      0.004872
      3.24957      3.62804     10.26795        -0.001540      0.004645     -0.004872
      9.53547      0.62165      4.46891        -0.000262      0.001344      0.000323
      3.67315     -0.62165      6.42323         0.000262     -0.001344     -0.000323
      7.76985     -0.62165      9.99271        -0.000262     -0.001344      0.000323
      5.43877      0.62165      0.89944         0.000262      0.001344     -0.000323
     11.67874     -1.54837      6.30030        -0.000373     -0.006924      0.005325
      1.52988      1.54837      4.59184         0.000373      0.006924     -0.005325
     -0.23574     -1.54837     10.11564         0.000373     -0.006924     -0.005325
     13.44436      1.54837      0.77650        -0.000373      0.006924      0.005325
 -----------------------------------------------------------------------------------
    total drift:                                0.000000      0.000000      0.000000
```

The levels, in eV, are:

```
on the mesh  k = 0.0000 0.0000 0.0000  highest filled 2.1093  lowest empty 4.1564
```

The gap is 4.1564 − 2.1093 = 2.0471 eV.

Step 2:

```
point 1
DAV:  18    -0.707882063141E+03   -0.24391E-05   -0.23269E-05  4320   0.252E-02
   1 F= -.70788206E+03 E0= -.70788206E+03  d E =-.190492E-16
  in kB     -42.12106   -36.86287   -82.21849     0.00000    -0.00000    13.36090
  largest force 1609.2 meV/Å
point 2
DAV:  17    -0.708532238258E+03   -0.45064E-06   -0.34456E-06  2928   0.183E-02
   1 F= -.70853224E+03 E0= -.70853224E+03  d E =-.181484E-31
  in kB     -13.49357   -11.10116   -35.85135    -0.00000    -0.00000    -1.13535
  largest force 129.2 meV/Å
point 3
DAV:  16    -0.708627733261E+03   -0.22618E-05   -0.13002E-05  3592   0.257E-02
   1 F= -.70862773E+03 E0= -.70862773E+03  d E =-.239862E-25
  in kB      -8.30291    -6.44028   -24.76863     0.00000    -0.00000    -0.37000
  largest force 73.9 meV/Å
point 4
DAV:  15    -0.708672114729E+03   -0.34348E-06   -0.15796E-05  3736   0.274E-02
   1 F= -.70867211E+03 E0= -.70867211E+03  d E =-.265235E-21
  in kB     -10.73266   -10.55719   -19.90461     0.00000    -0.00000     0.35169
  largest force 162.6 meV/Å
point 5
DAV:  22    -0.708679201274E+03   -0.15973E-05   -0.89181E-06  3072   0.230E-02
   1 F= -.70867920E+03 E0= -.70867920E+03  d E =-.299199E-27
  in kB      -4.69069    -3.71791   -13.17830     0.00000    -0.00000    -0.00944
  largest force 66.4 meV/Å
point 6
DAV:  12    -0.708685302331E+03   -0.15052E-05   -0.12804E-05  3776   0.359E-02
   1 F= -.70868530E+03 E0= -.70868530E+03  d E =-.216004E-23
  in kB      -5.16918    -5.82922   -13.98708     0.00000    -0.00000    -0.15688
  largest force 40.6 meV/Å
point 7
DAV:  15    -0.708686236466E+03   -0.82115E-06   -0.11949E-05  3752   0.254E-02
   1 F= -.70868624E+03 E0= -.70868624E+03  d E =-.179443E-22
  in kB      -6.44784    -6.42331   -14.81311     0.00000    -0.00000     0.12499
  largest force 30.4 meV/Å
point 8
DAV:  12    -0.708685459902E+03   -0.13340E-05   -0.11144E-05  3640   0.312E-02
   1 F= -.70868546E+03 E0= -.70868546E+03  d E =-.779751E-24
  in kB      -6.56609    -6.26132   -14.60489     0.00000    -0.00000     0.14636
  largest force 39.0 meV/Å
point 9
DAV:  12    -0.708686635878E+03    0.15479E-05   -0.20873E-05  3848   0.358E-02
   1 F= -.70868664E+03 E0= -.70868664E+03  d E =-.182031E-22
  in kB      -6.18325    -5.96195   -14.51769     0.00000    -0.00000     0.03264
  largest force 13.3 meV/Å
```

The last point's cell, positions and forces are:

```
  volume of cell :      947.85
      direct lattice vectors                 reciprocal lattice vectors
     8.072535029 -5.125203497 -0.110589006     0.062193712 -0.097557102  0.018635825
     8.072535029  5.125203497 -0.110589006     0.062193712  0.097557102  0.018635825
    -3.446500097  0.000000000 11.502073618     0.001195948 -0.000000000  0.087299201

 POSITION                                       TOTAL-FORCE (eV/Angst)
 -----------------------------------------------------------------------------------
     12.38158     -0.01096      5.40988        -0.003891     -0.007152      0.002735
      9.95676      0.07934      7.60820        -0.001011      0.002543     -0.000080
      4.29866     -0.38926      9.76283         0.005436      0.006951     -0.003890
      2.74181     -0.07934      3.67269         0.001011     -0.002543      0.000080
      3.40513     -2.65681      4.51198        -0.004768      0.005343     -0.003283
      3.23802     -2.81563      8.85548        -0.000796     -0.000642     -0.003556
      9.29344      2.65681      6.76892         0.004768     -0.005343      0.003283
      5.58001     -2.76503      6.33470        -0.001897      0.000264      0.000870
      5.84122     -3.79288      3.70859        -0.001864     -0.000090      0.001070
      8.59532      1.68783      9.32449         0.003383     -0.001411     -0.002041
      6.85735      3.79288      7.57230         0.001864      0.000090     -0.001070
      8.14362     -1.83637      5.50043         0.000686      0.001057     -0.003137
      1.01856      0.07934      9.42373         0.001011      0.002543      0.000080
      2.04024     -0.01096      0.11998         0.003891     -0.007152     -0.002735
     11.68001     -0.07934      1.85717        -0.001011     -0.002543     -0.000080
      6.67666     -0.38926      7.26910        -0.005436      0.006951      0.003890
      7.73730     -2.81563      8.17645         0.000796     -0.000642      0.003556
     11.01669     -2.65681      1.01788         0.004768      0.005343      0.003283
      5.39531     -2.76503     10.69723         0.001897      0.000264     -0.000870
      1.68188      2.65681     10.26302        -0.004768     -0.005343     -0.003283
      2.38000      1.68783      7.70744        -0.003383     -0.001411      0.002041
      8.58060     -3.79288      1.82127         0.001864     -0.000090     -0.001070
      6.27820     -1.83637      0.02943        -0.000686      0.001057      0.003137
      4.11797      3.79288      9.45963        -0.001864      0.000090      0.001070
      8.39991      0.38926      1.51806        -0.005436     -0.006951      0.003890
      6.02191      0.38926      4.01180         0.005436     -0.006951     -0.003890
      0.31699      0.01096      5.87102         0.003891      0.007152     -0.002735
     10.65833      0.01096     11.16092        -0.003891      0.007152      0.002735
      7.30326      2.76503      0.58366        -0.001897     -0.000264      0.000870
      7.11856      2.76503      4.94619         0.001897     -0.000264     -0.000870
      4.96127      2.81563      3.10444        -0.000796      0.000642     -0.003556
      9.46055      2.81563      2.42542         0.000796      0.000642      0.003556
      6.42037      1.83637     11.25146         0.000686     -0.001057     -0.003137
      4.55495      1.83637      5.78047        -0.000686     -0.001057      0.003137
     10.31857     -1.68783      3.57345         0.003383      0.001411     -0.002041
      4.10325     -1.68783      1.95641        -0.003383      0.001411      0.002041
      5.48766     -4.48547      8.51597         0.000000      0.001537      0.000000
      5.48766      1.71035      8.51597         0.000000     -0.001439     -0.000000
      7.21091     -1.71035      2.76493         0.000000      0.001439     -0.000000
      7.21091      4.48547      2.76493         0.000000     -0.001537     -0.000000
      4.81841     -3.66275      4.97617         0.006267     -0.000149     -0.003442
      9.76308      1.61718      8.15706        -0.003613     -0.003088     -0.000867
      3.88417     -1.89161     10.26078        -0.004901     -0.005504     -0.000813
      2.93549     -1.61718      3.12384         0.003613      0.003088      0.000867
      1.21224      1.61718      8.87487         0.003613     -0.003088      0.000867
      9.60341     -3.66275      0.55369        -0.006267     -0.000149      0.003442
     11.48633     -1.61718      2.40602        -0.003613      0.003088     -0.000867
      7.09115     -1.89161      6.77115         0.004901     -0.005504      0.000813
      8.81440      1.89161      1.02012         0.004901      0.005504      0.000813
      5.60742      1.89161      4.50974        -0.004901      0.005504     -0.000813
      7.88016      3.66275      6.30472        -0.006267      0.000149      0.003442
      3.09516      3.66275     10.72721         0.006267      0.000149     -0.003442
      9.16133      0.65111      4.59433        -0.002701      0.001800     -0.002884
      3.53724     -0.65111      6.68656         0.002701     -0.001800      0.002884
      7.43808     -0.65111     10.34537        -0.002701     -0.001800     -0.002884
      5.26049      0.65111      0.93552         0.002701      0.001800      0.002884
     11.17120     -1.59422      6.49270         0.010265      0.001596      0.008369
      1.52737      1.59422      4.78819        -0.010265     -0.001596     -0.008369
     -0.19588     -1.59422     10.53923        -0.010265      0.001596     -0.008369
     12.89445      1.59422      0.74166         0.010265     -0.001596      0.008369
 -----------------------------------------------------------------------------------
    total drift:                               -0.000000      0.000000      0.000000
```

The levels, in eV, are:

```
on the mesh  k = 0.0000 0.0000 0.0000  highest filled 2.1102  lowest empty 4.0751
```

The gap is 4.0751 − 2.1102 = 1.9649 eV.

The table follows the longest of each kind of bond that the unstrained crystal has, which are the contacts within 1.2 times an atom's nearest distance and under 1 Å longer than the sum of the covalent radii, or else under 1.1 times that sum, counting only a cation's distances to anions. Together, the steps are:

| strain (%) | stress (GPa) | energy (meV/atom) | volume (Å³/atom) | space group | gap on the mesh (eV) | longest Ag–O (Å) | longest K–O (Å) | longest Rb–O (Å) | longest V–O (Å) |
| --- | --- | --- | --- | --- | --- | --- | --- | --- | --- |
| 0.00 | -0.050 | 0.00 | 15.619 | C2/c | 2.151 | 2.542 | 2.941 | 3.026 | 1.803 |
| 4.00 | 0.970 | 2.24 | 15.738 | C2/c | 2.047 | 2.757 | 3.097 | 3.069 | 1.804 |
| 8.16 | 0.814 | 6.14 | 15.798 | C2/c | 1.965 | 3.044 | 3.284 | 3.180 | 1.802 |

In the relaxed steps the other five stresses stay within 0.016 GPa of the unstrained cell's. The first step's rise in stress over its strain is 25.5 GPa, where the elastic tensor, calculated separately, gives 37.8 for a very small one. The work of a step is the mean of stress times volume at its two ends, times its logarithmic strain, summed over the components. Up to step 1 that comes to 1.9 meV per atom, against a rise in energy of 2.2.

The highest stress is 0.97 GPa, at step 1, so the peak lies at a strain between 0.0 and 8.2%. If the curve bends downwards, no step rises by more than the one before it, so the peak is at most 2 × 0.970 − (-0.050) = 1.99 GPa. The strength is then 0.97 to 1.99 GPa. At step 2 the bond that has stretched most in proportion, which need not be the longest, is Ag–O, from 2.52 Å at rest to 3.04. By the last relaxed step a new bond has formed, Rb–O, from 3.60 Å at rest to 3.20, so the structure is rearranging and not only stretching. A contact that was no bond at rest counts as a new one once it comes from beyond 1.25 to within 1.15 times its atom's nearest distance at rest, or from beyond 1.5 to within 1.2, if it is then under 1 Å longer than the sum of the covalent radii.

### The shear on (0 0 1) along [1 1 0]

In Cartesian axes the plane's normal is (0.00, 0.00, 1.00), and the side that it faces slides along (0.86, 0.52, 0.00). Each step adds a strain of 5.3% to the last cell. Step 4, where the stress falls, started without a guess.

Step 1:

```
point 1
DAV:  16    -0.708381466041E+03   -0.28072E-05   -0.26025E-05  6180   0.279E-02
   1 F= -.70838147E+03 E0= -.70838147E+03  d E =-.242317E-12
  in kB      -1.46259    -2.06752    13.21303    -1.12567   -18.00753   -39.49470
  largest force 1993.9 meV/Å
point 2
DAV:  15    -0.708854290682E+03   -0.15736E-05   -0.13188E-05  5160   0.255E-02
   1 F= -.70885429E+03 E0= -.70885429E+03  d E =-.144285E-29
  in kB      -4.76440    -5.76220    -5.41584     1.16689    -5.56797   -12.96914
  largest force 276.3 meV/Å
point 3
DAV:  15    -0.708798687303E+03   -0.63419E-06   -0.11450E-05  5370   0.300E-02
   1 F= -.70879869E+03 E0= -.70879869E+03  d E =-.669115E-17
  in kB      -9.26535    -4.20843    -5.67435    -0.94383    -3.92777    -5.12925
  largest force 452.9 meV/Å
point 4
DAV:  13    -0.708892933241E+03   -0.25941E-05   -0.29926E-05  6420   0.336E-02
   1 F= -.70889293E+03 E0= -.70889293E+03  d E =-.162634E-22
  in kB      -4.78608    -4.85135    -6.92228    -0.03927    -5.64475    -9.36413
  largest force 76.4 meV/Å
point 5
DAV:  13    -0.708890456620E+03    0.17824E-05   -0.15695E-05  5655   0.338E-02
   1 F= -.70889046E+03 E0= -.70889046E+03  d E =-.824139E-23
  in kB      -8.15964    -5.85579    -5.58993    -0.17896    -5.03855    -7.57224
  largest force 133.8 meV/Å
point 6
DAV:  12    -0.708898324719E+03   -0.13163E-05   -0.19835E-05  6000   0.446E-02
   1 F= -.70889832E+03 E0= -.70889832E+03  d E =-.440439E-21
  in kB      -5.67310    -5.55841    -6.61348    -0.12522    -5.46526    -8.89252
  largest force 15.3 meV/Å
point 7
DAV:  12    -0.708901362293E+03   -0.32569E-06   -0.79192E-06  4455   0.283E-02
   1 F= -.70890136E+03 E0= -.70890136E+03  d E =-.364358E-21
  in kB      -5.99045    -6.03137    -6.29641     0.17380    -5.32587    -8.45051
  largest force 35.8 meV/Å
point 8
DAV:  12    -0.708901425539E+03   -0.27061E-06   -0.25453E-05  6405   0.398E-02
   1 F= -.70890143E+03 E0= -.70890143E+03  d E =-.283805E-23
  in kB      -6.45162    -6.14485    -5.81340     0.08942    -4.97270    -8.00536
  largest force 37.7 meV/Å
point 9
DAV:  11    -0.708902008382E+03   -0.10899E-05   -0.23050E-05  6030   0.321E-02
   1 F= -.70890201E+03 E0= -.70890201E+03  d E =-.352715E-23
  in kB      -6.05405    -6.04896    -5.56324    -0.21501    -4.83066    -8.08013
  largest force 37.9 meV/Å
point 10
DAV:  12    -0.708901017645E+03   -0.17465E-05   -0.80968E-06  4485   0.251E-02
   1 F= -.70890102E+03 E0= -.70890102E+03  d E =-.905317E-22
  in kB      -5.95387    -6.18840    -6.09826    -0.04777    -4.97124    -8.55920
  largest force 47.3 meV/Å
point 11
DAV:  12    -0.708903563513E+03    0.15402E-05   -0.12065E-05  4710   0.394E-02
   1 F= -.70890356E+03 E0= -.70890356E+03  d E =-.460302E-23
  in kB      -6.16054    -6.22136    -5.78628    -0.00536    -4.97203    -8.22894
  largest force 11.1 meV/Å
```

The last point's cell, positions and forces are:

```
  volume of cell :      936.99
      direct lattice vectors                 reciprocal lattice vectors
     8.527211428 -5.216337684 -0.031148581     0.058884698 -0.095565279  0.020002137
     8.563264129  5.275994722 -0.002165467     0.058207662  0.095068868  0.014052578
    -3.040095138  0.315575645 10.457540618     0.000187446 -0.000264962  0.095687266

 POSITION                                       TOTAL-FORCE (eV/Angst)
 -----------------------------------------------------------------------------------
     13.64670      0.32040      5.22981         0.004092     -0.001588      0.000716
     11.01183      0.48359      7.13597        -0.002967      0.001491      0.000217
      4.90144     -0.03486      8.86119        -0.006037     -0.001440     -0.003923
      3.03855     -0.10836      3.28825         0.002967     -0.001491     -0.000217
      3.80591     -2.66621      4.11014        -0.004267     -0.002266     -0.003936
      4.02945     -2.57429      8.05197        -0.002605     -0.003137      0.003208
     10.24447      3.04145      6.31409         0.004267      0.002266      0.003936
      6.21040     -2.45785      5.74220        -0.000574      0.002493     -0.000360
      6.23496     -3.65210      3.15991         0.005380      0.001600     -0.000801
      9.98592      2.16489      8.96901        -0.006231      0.000319     -0.002228
      7.81542      4.02733      7.26432        -0.005380     -0.001600      0.000801
      8.83019     -1.74407      4.97723         0.001029     -0.002188      0.003238
      1.55784      0.42509      8.61379         0.005294     -0.001665     -0.002467
      1.96947      0.19916      0.08315        -0.000970      0.001628     -0.000446
     12.49254     -0.04985      1.81043        -0.005294      0.001665      0.002467
      7.54923     -0.16907      6.73077         0.001550      0.001315     -0.003360
      8.48640     -2.65077      7.60727        -0.002154     -0.000652      0.000671
     11.73923     -2.65039      1.09665        -0.001592     -0.000374      0.001001
      6.31883     -2.25167      9.85785         0.002739      0.001226     -0.000638
      2.31115      3.02563      9.32758         0.001592      0.000374     -0.001001
      2.56740      2.02452      6.69592        -0.001968      0.002342     -0.004477
      9.29126     -3.60747      2.02355         0.002619      0.000257     -0.002042
      6.72853     -1.90816      0.21835         0.006131      0.000340      0.009241
      4.75912      3.98271      8.40067        -0.002619     -0.000257      0.002042
      9.14894      0.41009      1.56304         0.006037      0.001440      0.003923
      6.50115      0.54430      3.69346        -0.001550     -0.001315      0.003360
      0.40368      0.05484      5.19442        -0.004092      0.001588     -0.000716
     12.08091      0.17607     10.34107         0.000970     -0.001628      0.000446
      7.73155      2.62690      0.56638        -0.002739     -0.001226      0.000638
      7.83998      2.83308      4.68203         0.000574     -0.002493      0.000360
      5.56398      3.02600      2.81695         0.002154      0.000652     -0.000671
     10.02093      2.94953      2.37226         0.002605      0.003137     -0.003208
      7.32185      2.28339     10.20588        -0.006131     -0.000340     -0.009241
      5.22019      2.11930      5.44699        -0.001029      0.002188     -0.003238
     11.48298     -1.64928      3.72830         0.001968     -0.002342      0.004477
      4.06446     -1.78966      1.45521         0.006231     -0.000319      0.002228
      6.22629     -4.41529      7.88025         0.000241      0.000891     -0.001943
      6.30134      1.93211      7.81473        -0.003945      0.000787     -0.003120
      7.74904     -1.55687      2.60950         0.003945     -0.000787      0.003120
      7.82409      4.79052      2.54398        -0.000241     -0.000891      0.001943
      5.34932     -3.48888      4.53623        -0.002280     -0.001208      0.001428
     10.95875      2.04749      7.64195         0.006259     -0.002532      0.002884
      4.71529     -1.56994      9.39065        -0.004140      0.002223     -0.003134
      3.09163     -1.67226      2.78228        -0.006259      0.002532     -0.002884
      1.61099      1.96350      8.04291        -0.001741     -0.003259      0.000502
     10.21686     -3.51535      0.66848        -0.002598     -0.002772     -0.004252
     12.43939     -1.58827      2.38132         0.001741      0.003259     -0.000502
      7.77807     -1.71469      6.23695         0.000798     -0.004976      0.003288
      9.33509      1.94517      1.03358         0.004140     -0.002223      0.003134
      6.27231      2.08992      4.18728        -0.000798      0.004976     -0.003288
      8.70106      3.86411      5.88799         0.002280      0.001208     -0.001428
      3.83352      3.89058      9.75574         0.002598      0.002772      0.004252
     10.00212      0.72125      4.39313        -0.000712     -0.000618     -0.000174
      4.04826     -0.34602      6.03110         0.000712      0.000618      0.000174
      8.56037     -0.20587      9.50063         0.003082      0.000265      0.000666
      5.49001      0.58110      0.92359        -0.003082     -0.000265     -0.000666
     12.29068     -1.29613      6.09671         0.001499      0.000844      0.002582
      1.75971      1.67136      4.32752        -0.001499     -0.000844     -0.002582
      0.17929     -1.21035      9.57038         0.007027      0.001651      0.000823
     13.87109      1.58558      0.85385        -0.007027     -0.001651     -0.000823
 -----------------------------------------------------------------------------------
    total drift:                                0.000000      0.000000     -0.000000
```

The levels, in eV, are:

```
on the mesh  k = 0.0000 0.5000 0.5000  highest filled 2.1625  lowest empty 4.3818
on the mesh  k = 0.0000 0.0000 0.0000  highest filled 2.1587  lowest empty 4.3354
```

The gap is 4.3354 − 2.1625 = 2.1729 eV.

Step 2:

```
point 1
DAV:  18    -0.707942343004E+03   -0.23843E-05   -0.24608E-05  5888   0.284E-02
   1 F= -.70794234E+03 E0= -.70794234E+03  d E =-.659721E-18
  in kB      -4.20936    -2.59469    13.44889    -1.54383   -22.29893   -47.05631
  largest force 1953.2 meV/Å
point 2
DAV:  19    -0.708366284676E+03   -0.71406E-06   -0.80202E-06  4360   0.225E-02
   1 F= -.70836628E+03 E0= -.70836628E+03  d E =-.426322E-34
  in kB      -6.49862    -6.51618    -5.30407     0.92738    -9.99472   -20.73814
  largest force 231.3 meV/Å
point 3
DAV:  16    -0.708356408366E+03    0.17037E-05   -0.21858E-05  5848   0.429E-02
   1 F= -.70835641E+03 E0= -.70835641E+03  d E =-.430989E-21
  in kB      -4.77353    -3.76760    -7.94197    -1.30270    -9.05487   -13.05995
  largest force 446.8 meV/Å
point 4
DAV:  15    -0.708417931789E+03   -0.18008E-05   -0.22352E-05  5600   0.421E-02
   1 F= -.70841793E+03 E0= -.70841793E+03  d E =-.809597E-26
  in kB      -5.64613    -5.18149    -6.16642    -0.09795   -11.05825   -18.41257
  largest force 69.6 meV/Å
point 5
DAV:  15    -0.708422933998E+03   -0.13450E-05   -0.19006E-05  5424   0.284E-02
   1 F= -.70842293E+03 E0= -.70842293E+03  d E =-.243042E-21
  in kB      -6.45644    -5.68288    -7.09449    -0.49268    -9.94193   -17.20739
  largest force 120.0 meV/Å
point 6
DAV:  16    -0.708417697995E+03   -0.24881E-05   -0.26807E-05  5600   0.317E-02
   1 F= -.70841770E+03 E0= -.70841770E+03  d E =-.194636E-17
  in kB      -6.44394    -7.28213    -6.00269    -0.24612   -10.78713   -16.68890
  largest force 105.8 meV/Å
point 7
DAV:  17    -0.708432389209E+03   -0.12067E-05   -0.71687E-06  4456   0.203E-02
   1 F= -.70843239E+03 E0= -.70843239E+03  d E =-.975101E-20
  in kB      -6.11713    -5.58773    -5.89270     0.05173   -10.52213   -17.69423
  largest force 29.3 meV/Å
point 8
DAV:  16    -0.708434387934E+03   -0.83059E-06   -0.10050E-05  4768   0.221E-02
   1 F= -.70843439E+03 E0= -.70843439E+03  d E =-.127055E-17
  in kB      -6.11197    -6.21835    -5.87395     0.08746   -10.76066   -17.55034
  largest force 43.1 meV/Å
point 9
DAV:  13    -0.708433944979E+03   -0.13377E-05   -0.91868E-06  4776   0.257E-02
   1 F= -.70843394E+03 E0= -.70843394E+03  d E =-.105590E-17
  in kB      -6.24743    -6.01832    -5.77829    -0.16900   -10.54937   -17.20282
  largest force 34.3 meV/Å
point 10
DAV:  18    -0.708433939891E+03   -0.26196E-05   -0.27240E-05  5992   0.292E-02
   1 F= -.70843394E+03 E0= -.70843394E+03  d E =-.107930E-41
  in kB      -6.33167    -6.10252    -5.86740    -0.17140   -10.55167   -17.20634
  largest force 35.9 meV/Å
point 11
DAV:  15    -0.708432575103E+03   -0.15596E-06   -0.98711E-06  4920   0.231E-02
   1 F= -.70843258E+03 E0= -.70843258E+03  d E =-.612671E-24
  in kB      -6.11613    -6.24673    -6.35365     0.03677   -10.41727   -17.28507
  largest force 31.3 meV/Å
point 12
DAV:  13    -0.708435646699E+03   -0.20838E-05   -0.19026E-05  5456   0.300E-02
   1 F= -.70843565E+03 E0= -.70843565E+03  d E =-.532911E-25
  in kB      -6.01033    -5.96108    -5.81354     0.00064   -10.59248   -17.40239
  largest force 23.8 meV/Å
point 13
DAV:  12    -0.708434549996E+03   -0.12132E-05   -0.99142E-06  4640   0.256E-02
   1 F= -.70843455E+03 E0= -.70843455E+03  d E =-.241971E-23
  in kB      -6.09486    -6.10546    -6.13702     0.13667   -10.59056   -17.61935
  largest force 53.0 meV/Å
point 14
DAV:  11    -0.708435713593E+03   -0.26362E-05   -0.25883E-05  5832   0.334E-02
   1 F= -.70843571E+03 E0= -.70843571E+03  d E =-.424039E-22
  in kB      -6.18013    -6.15475    -6.06630    -0.03498   -10.57621   -17.42618
  largest force 19.0 meV/Å
point 15
DAV:   9    -0.708435775181E+03   -0.14798E-05   -0.46167E-06  4184   0.245E-02
   1 F= -.70843578E+03 E0= -.70843578E+03  d E =-.660827E-21
  in kB      -6.22943    -6.23682    -6.17760     0.00865   -10.56201   -17.44617
  largest force 15.9 meV/Å
point 16
DAV:   9    -0.708435604994E+03   -0.25792E-05   -0.18542E-05  5264   0.288E-02
   1 F= -.70843560E+03 E0= -.70843560E+03  d E =-.548606E-20
  in kB      -6.14107    -6.05830    -6.04365     0.02460   -10.52814   -17.43402
  largest force 17.6 meV/Å
point 17
DAV:  10    -0.708435418537E+03    0.12984E-05   -0.42511E-06  4144   0.295E-02
   1 F= -.70843542E+03 E0= -.70843542E+03  d E =-.246973E-19
  in kB      -6.09401    -5.95834    -5.85926     0.02546   -10.52919   -17.42495
  largest force 20.6 meV/Å
point 18
DAV:  11    -0.708435646548E+03   -0.10711E-05   -0.12304E-05  4784   0.252E-02
   1 F= -.70843565E+03 E0= -.70843565E+03  d E =-.112449E-18
  in kB      -6.17010    -6.04373    -5.92188    -0.01348   -10.53491   -17.44596
  largest force 14.8 meV/Å
```

The last point's cell, positions and forces are:

```
  volume of cell :      933.73
      direct lattice vectors                 reciprocal lattice vectors
     8.485594569 -5.246611683 -0.068174404     0.059417747 -0.094768685  0.020673468
     8.559971454  5.366503603 -0.001825081     0.058042391  0.093762093  0.008667471
    -2.576894382  0.639543536 10.337982761     0.000402081 -0.000608404  0.096868533

 POSITION                                       TOTAL-FORCE (eV/Angst)
 -----------------------------------------------------------------------------------
     13.88076      0.53583      5.22004         0.000959     -0.000187      0.001320
     11.32626      0.83551      7.06980         0.002410     -0.000071     -0.001197
      5.21173      0.28378      8.70039        -0.000970      0.002237      0.001533
      3.14241     -0.07607      3.19818        -0.002410      0.000071      0.001197
      3.95864     -2.60508      4.06403         0.000237      0.000200     -0.000162
      4.37776     -2.28682      7.93430         0.000119      0.001255     -0.001388
     10.51003      3.36451      6.20395        -0.000237     -0.000200      0.000162
      6.43746     -2.30554      5.62911         0.000843      0.000520     -0.000975
      6.36047     -3.58082      3.07714        -0.000901     -0.001377     -0.000954
     10.37411      2.55959      8.87942         0.000447     -0.001774     -0.000047
      8.10820      4.34026      7.19084         0.000901      0.001377      0.000954
      9.03055     -1.60103      4.87854        -0.000224      0.003350     -0.000591
      1.95487      0.68759      8.53774        -0.000035      0.000536     -0.000866
      2.00291      0.31372      0.10717         0.001419     -0.000272     -0.000268
     12.51380      0.07185      1.73025         0.000035     -0.000536      0.000866
      7.79083     -0.00585      6.62007        -0.001593      0.000076      0.003037
      8.77039     -2.46452      7.51713         0.000876     -0.001243     -0.000743
     11.75257     -2.54313      1.05230        -0.000284      0.000252      0.000245
      6.73892     -1.86867      9.68793         0.000759      0.000190     -0.000507
      2.71610      3.30257      9.21569         0.000284     -0.000252     -0.000245
      2.85091      2.27757      6.57553        -0.002128     -0.000714     -0.001908
      9.32554     -3.48295      1.98643        -0.001192      0.000096     -0.000283
      6.71207     -1.92294      0.23372        -0.000375     -0.001517      0.000085
      5.14313      4.24239      8.28156         0.001192     -0.000096      0.000283
      9.25694      0.47566      1.56760         0.000970     -0.002237     -0.001533
      6.67785      0.76529      3.64792         0.001593     -0.000076     -0.003037
      0.58791      0.22361      5.04794        -0.000959      0.000187     -0.001320
     12.46576      0.44572     10.16081        -0.001419      0.000272      0.000268
      7.72975      2.62810      0.58006        -0.000759     -0.000190      0.000507
      8.03122      3.06497      4.63887        -0.000843     -0.000520      0.000975
      5.69828      3.22395      2.75086        -0.000876      0.001243      0.000743
     10.09092      3.04625      2.33368        -0.000119     -0.001255      0.001388
      7.75661      2.68238     10.03426         0.000375      0.001517     -0.000085
      5.43812      2.36046      5.38944         0.000224     -0.003350      0.000591
     11.61776     -1.51814      3.69246         0.002128      0.000714      0.001908
      4.09457     -1.80016      1.38857        -0.000447      0.001774      0.000047
      6.49556     -4.21862      7.82992        -0.000596     -0.000856      0.000167
      6.65866      2.18909      7.68671        -0.000566      0.001645     -0.001002
      7.81001     -1.42966      2.58127         0.000566     -0.001645      0.001002
      7.97311      4.97805      2.43807         0.000596      0.000856     -0.000167
      5.53259     -3.37874      4.48262         0.000794     -0.001354     -0.001162
     11.30102      2.41693      7.52799        -0.002821      0.002448      0.000705
      5.10029     -1.25235      9.23996         0.000976      0.001810     -0.001550
      3.16766     -1.65749      2.73999         0.002821     -0.002448     -0.000705
      1.96064      2.22550      7.96589         0.002543      0.001109      0.002185
     10.22773     -3.41191      0.61770        -0.001646      0.002803     -0.000211
     12.50803     -1.46607      2.30209        -0.002543     -0.001109     -0.002185
      8.00211     -1.56441      6.15192         0.001777     -0.003400     -0.000195
      9.36839      2.01178      1.02803        -0.000976     -0.001810      0.001550
      6.46656      2.32385      4.11607        -0.001777      0.003400      0.000195
      8.93608      4.13818      5.78537        -0.000794      0.001354      0.001162
      4.24094      4.17135      9.65029         0.001646     -0.002803      0.000211
     10.13563      0.88295      4.39471        -0.000001     -0.000830      0.001066
      4.33304     -0.12352      5.87327         0.000001      0.000830     -0.001066
      9.01898      0.16125      9.30452         0.000270      0.000004     -0.000551
      5.44969      0.59818      0.96346        -0.000270     -0.000004      0.000551
     12.50303     -1.05905      6.01176        -0.012525      0.006518     -0.004491
      1.96564      1.81849      4.25622         0.012525     -0.006518      0.004491
      0.55486     -0.88881      9.45054        -0.007268      0.007222      0.001602
     13.91381      1.64825      0.81745         0.007268     -0.007222     -0.001602
 -----------------------------------------------------------------------------------
    total drift:                               -0.000000     -0.000000      0.000000
```

The levels, in eV, are:

```
on the mesh  k = 0.0000 0.0000 0.5000  highest filled 2.2483  lowest empty 4.4377
on the mesh  k = 0.5000 0.5000 0.0000  highest filled 2.2136  lowest empty 4.4114
```

The gap is 4.4114 − 2.2483 = 2.1631 eV.

Step 3:

```
point 1
DAV:  18    -0.707153701622E+03   -0.24814E-05   -0.20898E-05  5832   0.259E-02
   1 F= -.70715370E+03 E0= -.70715370E+03  d E =-.553957E-72
  in kB      -6.71152    -2.58599    13.87404    -2.14091   -27.41033   -55.67873
  largest force 1895.8 meV/Å
point 2
DAV:  17    -0.707527226013E+03   -0.21279E-05   -0.20518E-05  4808   0.289E-02
   1 F= -.70752723E+03 E0= -.70752723E+03  d E =-.112420E-22
  in kB      -8.53069    -7.18969    -4.95393     0.63246   -15.24074   -30.06349
  largest force 233.9 meV/Å
point 3
DAV:  16    -0.707565805535E+03    0.21730E-06   -0.22427E-05  6152   0.383E-02
   1 F= -.70756581E+03 E0= -.70756581E+03  d E =-.105153E-23
  in kB      -2.47628    -3.35708    -8.25374    -1.11257   -15.29167   -22.91178
  largest force 460.3 meV/Å
point 4
DAV:  14    -0.707608163562E+03   -0.41207E-06   -0.12010E-05  5000   0.371E-02
   1 F= -.70760816E+03 E0= -.70760816E+03  d E =-.940807E-26
  in kB      -6.47413    -5.62289    -5.55118     0.06207   -17.14235   -27.52315
  largest force 123.6 meV/Å
point 5
DAV:  16    -0.707568103952E+03   -0.10520E-05   -0.11418E-05  5056   0.228E-02
   1 F= -.70756810E+03 E0= -.70756810E+03  d E =-.522364E-17
  in kB      -7.68698    -7.49449    -5.85546     0.36377   -17.28829   -29.27863
  largest force 232.5 meV/Å
point 6
DAV:  15    -0.707619479395E+03   -0.12374E-05   -0.17041E-05  5376   0.319E-02
   1 F= -.70761948E+03 E0= -.70761948E+03  d E =-.243853E-25
  in kB      -5.62129    -6.07283    -6.06098    -0.14718   -16.48011   -27.66592
  largest force 62.8 meV/Å
point 7
DAV:  14    -0.707610246048E+03    0.27860E-05   -0.15823E-05  5176   0.291E-02
   1 F= -.70761025E+03 E0= -.70761025E+03  d E =-.178206E-23
  in kB      -6.70376    -6.46068    -5.83655    -0.04722   -16.24436   -26.77278
  largest force 139.0 meV/Å
point 8
DAV:  14    -0.707622422443E+03   -0.15590E-05   -0.15770E-05  5032   0.264E-02
   1 F= -.70762242E+03 E0= -.70762242E+03  d E =-.307542E-24
  in kB      -6.27227    -5.84768    -5.60844    -0.03034   -16.66265   -27.03933
  largest force 23.2 meV/Å
point 9
DAV:  12    -0.707622291400E+03   -0.15130E-05   -0.23766E-05  5288   0.279E-02
   1 F= -.70762229E+03 E0= -.70762229E+03  d E =-.839215E-22
  in kB      -6.17725    -6.50106    -6.34496     0.09167   -16.71323   -26.98078
  largest force 36.5 meV/Å
point 10
DAV:  18    -0.707622290106E+03   -0.18511E-05   -0.18397E-05  5696   0.253E-02
   1 F= -.70762229E+03 E0= -.70762229E+03  d E =-.560715E-25
  in kB      -6.12623    -6.46223    -6.29734     0.09318   -16.69964   -26.99084
  largest force 35.4 meV/Å
point 11
DAV:  14    -0.707620793676E+03   -0.67807E-06   -0.99768E-06  4688   0.251E-02
   1 F= -.70762079E+03 E0= -.70762079E+03  d E =-.645597E-24
  in kB      -6.30772    -6.03191    -6.11138    -0.01768   -16.45892   -27.11408
  largest force 54.4 meV/Å
point 12
DAV:  12    -0.707623510686E+03   -0.16233E-05   -0.16600E-05  5016   0.282E-02
   1 F= -.70762351E+03 E0= -.70762351E+03  d E =-.367965E-21
  in kB      -6.16894    -6.01599    -5.91716    -0.02073   -16.45163   -27.14146
  largest force 13.7 meV/Å
```

The last point's cell, positions and forces are:

```
  volume of cell :      930.13
      direct lattice vectors                 reciprocal lattice vectors
     8.407677058 -5.311784257 -0.111068692     0.060058393 -0.093643787  0.021312646
     8.494672306  5.447817964 -0.001035080     0.058440804  0.092434780  0.003221412
    -2.112970620  0.978547768 10.253843740     0.000656446 -0.001005010  0.097755586

 POSITION                                       TOTAL-FORCE (eV/Angst)
 -----------------------------------------------------------------------------------
     14.01795      0.70025      5.20922         0.005437     -0.001418     -0.000914
     11.57726      1.19661      7.00892         0.008618     -0.002315     -0.010394
      5.49924      0.60870      8.59538         0.000038      0.001651      0.001141
      3.21212     -0.08203      3.13282        -0.008618      0.002315      0.010394
      4.07441     -2.59245      4.00658         0.000443     -0.003712     -0.003084
      4.71565     -1.99079      7.85237        -0.000230      0.002358      0.003125
     10.71496      3.70703      6.13516        -0.000443      0.003712      0.003084
      6.60803     -2.18981      5.49949        -0.003431      0.000430      0.001276
      6.45231     -3.56235      2.99376         0.002879     -0.001275     -0.000387
     10.68699      2.93191      8.81801        -0.002433     -0.004562      0.007004
      8.33707      4.67693      7.14798        -0.002879      0.001275      0.000387
      9.17143     -1.45491      4.79705        -0.000105     -0.004490      0.001101
      2.31621      0.96464      8.50756         0.000532     -0.001575      0.003448
      1.99318      0.42568      0.16144         0.002671      0.000887     -0.001984
     12.47317      0.14995      1.63418        -0.000532      0.001575     -0.003448
      7.93662      0.11458      6.54645         0.002676     -0.000722      0.001928
      8.97409     -2.32754      7.42725        -0.000543     -0.001187     -0.000776
     11.73196     -2.48942      1.02137         0.000362      0.000413      0.000058
      7.13204     -1.48203      9.57336         0.001227      0.000610     -0.000789
      3.05742      3.60400      9.12037        -0.000362     -0.000413     -0.000058
      3.10203      2.52722      6.49313        -0.001329     -0.004952     -0.000785
      9.31377     -3.36972      1.96844         0.003676      0.001438      0.000503
      6.66862     -1.95733      0.24692        -0.001099      0.001902      0.001035
      5.47561      4.48430      8.17330        -0.003676     -0.001438     -0.000503
      9.29014      0.50588      1.54636        -0.000038     -0.001651     -0.001141
      6.85276      1.00000      3.59529        -0.002676      0.000722     -0.001928
      0.77143      0.41433      4.93252        -0.005437      0.001418      0.000914
     12.79620      0.68890      9.98030        -0.002671     -0.000887      0.001984
      7.65734      2.59661      0.56838        -0.001227     -0.000610      0.000789
      8.18134      3.30439      4.64225         0.003431     -0.000430     -0.001276
      5.81529      3.44212      2.71449         0.000543      0.001187      0.000776
     10.07373      3.10537      2.28937         0.000230     -0.002358     -0.003125
      8.12076      3.07191      9.89482         0.001099     -0.001902     -0.001035
      5.61795      2.56949      5.34469         0.000105      0.004490     -0.001101
     11.68734     -1.41264      3.64861         0.001329      0.004952      0.000785
      4.10239     -1.81733      1.32373         0.002433      0.004562     -0.007004
      6.69337     -4.04331      7.81101        -0.001022      0.000209      0.000791
      6.97987      2.44314      7.57236        -0.000451      0.000021      0.000482
      7.80951     -1.32856      2.56938         0.000451     -0.000021     -0.000482
      8.09601      5.15789      2.33073         0.001022     -0.000209     -0.000791
      5.67571     -3.31701      4.41964        -0.001152     -0.003175      0.000646
     11.57011      2.78521      7.44350        -0.000924      0.000331      0.003350
      5.46558     -0.92975      9.13139         0.003937      0.003343      0.005083
      3.21927     -1.67063      2.69824         0.000924     -0.000331     -0.003350
      2.26535      2.49342      7.91585         0.001341     -0.000442     -0.003523
     10.18923     -3.34024      0.58480        -0.002389      0.001072     -0.000475
     12.52402     -1.37884      2.22589        -0.001341      0.000442      0.003523
      8.15723     -1.44483      6.07709        -0.005901      0.000987     -0.001239
      9.32380      2.04433      1.01035        -0.003937     -0.003343     -0.005083
      6.63214      2.55941      4.06465         0.005901     -0.000987      0.001239
      9.11367      4.43159      5.72210         0.001152      0.003175     -0.000646
      4.60015      4.45482      9.55694         0.002389     -0.001072      0.000475
     10.20289      1.03659      4.40804        -0.000479      0.000065     -0.000876
      4.58649      0.07799      5.73370         0.000479     -0.000065      0.000876
      9.38756      0.50796      9.15286        -0.000535     -0.005401     -0.001599
      5.40182      0.60662      0.98888         0.000535      0.005401      0.001599
     12.63773     -0.87586      5.92221        -0.000071     -0.001259      0.001311
      2.15165      1.99044      4.21953         0.000071      0.001259     -0.001311
      0.90802     -0.56272      9.37120         0.000772      0.002159      0.000719
     13.88136      1.67730      0.77054        -0.000772     -0.002159     -0.000719
 -----------------------------------------------------------------------------------
    total drift:                                0.000000      0.000000     -0.000000
```

The levels, in eV, are:

```
on the mesh  k = 0.5000 0.5000 0.5000  highest filled 2.3315  lowest empty 4.4805
on the mesh  k = 0.5000 0.5000 0.0000  highest filled 2.2925  lowest empty 4.4685
```

The gap is 4.4685 − 2.3315 = 2.1370 eV.

Step 4:

```
point 1
DAV:  18    -0.706008530633E+03   -0.26847E-05   -0.26974E-05  6024   0.296E-02
   1 F= -.70600853E+03 E0= -.70600853E+03  d E =-.239846E-67
  in kB      -8.77603    -2.83282    15.14437    -2.73750   -32.89134   -64.52127
  largest force 1837.6 meV/Å
point 2
DAV:  16    -0.706404619239E+03   -0.12192E-05   -0.20230E-05  5616   0.372E-02
   1 F= -.70640462E+03 E0= -.70640462E+03  d E =-.406639E-28
  in kB     -10.08360    -5.27111    -3.82047     0.55124   -20.84435   -40.39051
  largest force 274.8 meV/Å
point 3
DAV:  21    -0.706428289483E+03    0.57305E-06   -0.27885E-06  4040   0.180E-02
   1 F= -.70642829E+03 E0= -.70642829E+03  d E =-.414949E-22
  in kB      -3.22914    -2.85549    -8.52648    -0.46690   -21.01046   -31.26373
  largest force 508.6 meV/Å
point 4
DAV:  16    -0.706520618696E+03   -0.65663E-06   -0.99364E-06  4896   0.291E-02
   1 F= -.70652062E+03 E0= -.70652062E+03  d E =-.503061E-11
  in kB      -6.97401    -3.26272    -6.92735     0.10119   -21.24951   -33.38208
  largest force 210.6 meV/Å
point 5
DAV:  19    -0.706520618332E+03   -0.18082E-05   -0.17829E-05  5944   0.246E-02
   1 F= -.70652062E+03 E0= -.70652062E+03  d E =-.264461E-42
  in kB      -7.02176    -3.33608    -6.99343     0.10563   -21.25143   -33.38162
  largest force 210.4 meV/Å
point 6
DAV:  18    -0.706571309246E+03   -0.20643E-05   -0.21817E-05  5568   0.261E-02
   1 F= -.70657131E+03 E0= -.70657131E+03  d E =-.391566E-14
  in kB      -9.59584    -8.12704    -7.80408     0.68735   -18.77930   -30.48924
  largest force 439.5 meV/Å
point 7
DAV:  17    -0.706651801209E+03    0.13460E-05   -0.14454E-05  4672   0.245E-02
   1 F= -.70665180E+03 E0= -.70665180E+03  d E =-.531775E-14
  in kB      -7.39224    -5.93035    -4.73084     0.84186   -17.56226   -28.59034
  largest force 200.7 meV/Å
point 8
DAV:  17    -0.706744431556E+03    0.93744E-06   -0.22781E-05  6032   0.348E-02
   1 F= -.70674443E+03 E0= -.70674443E+03  d E =-.605309E-22
  in kB      -5.47034    -4.15183    -2.68089    -0.08351   -16.58963   -26.50396
  largest force 406.9 meV/Å
point 9
DAV:  20    -0.706801141630E+03    0.27988E-05   -0.63182E-06  4448   0.253E-02
   1 F= -.70680114E+03 E0= -.70680114E+03  d E =-.671150E-18
  in kB      -5.76057    -5.69115    -6.65724     0.44598   -14.11554   -20.29038
  largest force 176.4 meV/Å
point 10
DAV:   5    -0.706807837779E+03   -0.17789E-06   -0.42903E-06  3824   0.166E-02
   1 F= -.70680784E+03 E0= -.70680784E+03  d E =-.867329E-44
  in kB      -5.69978    -4.80185    -5.02563    -0.62215   -12.41279   -18.14045
  largest force 389.9 meV/Å
point 11
DAV:  18    -0.706807838183E+03   -0.26810E-05   -0.24023E-05  5832   0.265E-02
   1 F= -.70680784E+03 E0= -.70680784E+03  d E =-.487673E-58
  in kB      -5.72517    -4.82038    -5.04948    -0.62261   -12.41418   -18.14836
  largest force 389.4 meV/Å
point 12
DAV:  17    -0.706790511902E+03   -0.17939E-05   -0.16735E-05  4920   0.274E-02
   1 F= -.70679051E+03 E0= -.70679051E+03  d E =-.314541E-24
  in kB      -8.05691    -8.93838    -9.31449     0.34970   -10.74092   -17.10711
  largest force 304.0 meV/Å
point 13
DAV:  17    -0.706843224584E+03    0.28011E-05   -0.25861E-05  6120   0.328E-02
   1 F= -.70684322E+03 E0= -.70684322E+03  d E =-.264759E-29
  in kB      -5.27017    -4.85184    -4.99481    -0.09117   -11.12791   -18.65971
  largest force 86.8 meV/Å
point 14
DAV:  16    -0.706844918620E+03   -0.17254E-05   -0.13548E-05  4816   0.316E-02
   1 F= -.70684492E+03 E0= -.70684492E+03  d E =-.161099E-27
  in kB      -6.73644    -5.99759    -5.81194     0.23876   -10.89482   -18.31282
  largest force 155.6 meV/Å
point 15
DAV:  15    -0.706850223086E+03   -0.27224E-05   -0.21987E-05  5696   0.275E-02
   1 F= -.70685022E+03 E0= -.70685022E+03  d E =-.262082E-24
  in kB      -6.51059    -6.06997    -5.67127     0.06642   -10.63293   -17.41880
  largest force 41.0 meV/Å
point 16
DAV:  13    -0.706851765078E+03    0.13695E-05   -0.21777E-05  5504   0.459E-02
   1 F= -.70685177E+03 E0= -.70685177E+03  d E =-.917867E-25
  in kB      -5.83966    -5.92920    -5.75787    -0.02584   -10.81303   -17.56152
  largest force 57.0 meV/Å
point 17
DAV:  12    -0.706853630471E+03   -0.99567E-06   -0.20870E-05  5312   0.359E-02
   1 F= -.70685363E+03 E0= -.70685363E+03  d E =-.149313E-24
  in kB      -5.98620    -5.68241    -5.71341    -0.07501   -10.76678   -17.65816
  largest force 25.6 meV/Å
point 18
DAV:  16    -0.706852768822E+03   -0.20967E-06   -0.10425E-05  4520   0.196E-02
   1 F= -.70685277E+03 E0= -.70685277E+03  d E =-.358016E-24
  in kB      -6.33715    -6.17278    -5.67537     0.04081   -10.31704   -17.10473
  largest force 39.7 meV/Å
point 19
DAV:  16    -0.706854230374E+03    0.27224E-05   -0.67733E-06  4248   0.237E-02
   1 F= -.70685423E+03 E0= -.70685423E+03  d E =-.296727E-23
  in kB      -5.93730    -5.69478    -5.64546     0.01763   -10.65903   -17.55913
  largest force 18.9 meV/Å
```

The last point's cell, positions and forces are:

```
  volume of cell :      952.59
      direct lattice vectors                 reciprocal lattice vectors
     7.919265893 -5.641623501 -0.104586579     0.063654737 -0.088280436  0.020497601
     7.995721617  5.764614616 -0.003067002     0.062146405  0.087271878 -0.001923491
    -1.542299165  1.330094379 10.518106993     0.000651071 -0.000852367  0.095277399

 POSITION                                       TOTAL-FORCE (eV/Angst)
 -----------------------------------------------------------------------------------
     13.31316      0.80431      5.17636        -0.000276      0.001148     -0.001261
     11.51142      1.86502      7.26035        -0.001029     -0.000157     -0.000036
      5.61254      0.92786      9.09588         0.001055      0.002366      0.000604
      2.86127     -0.41193      3.15010         0.001029      0.000157      0.000036
     11.72076      2.81445      3.90652         0.000263      0.000106     -0.000406
      5.15065     -1.74088      8.19774        -0.000189     -0.000371     -0.000517
      2.65192     -1.36137      6.50393        -0.000263     -0.000106      0.000406
      6.05709     -2.23691      5.53616        -0.000286     -0.000080     -0.001089
      6.27469     -3.59820      3.07980        -0.001283      0.000694      0.000696
     10.62564      3.49685      9.16238        -0.000595      0.000739      0.001004
      8.09800      5.05129      7.33065         0.001283     -0.000694     -0.000696
      8.61889     -1.42512      4.98623         0.000072     -0.000477     -0.000684
      2.38180      1.20100      8.55282        -0.001576     -0.000612     -0.000704
      2.21833      0.84711      0.32693        -0.001238      0.000137      0.000579
     11.99088      0.25209      1.85763         0.001576      0.000612      0.000704
      7.34331     -0.00205      6.81415         0.000086     -0.000708     -0.001011
      8.34662     -2.57401      7.48272        -0.001031      0.001175     -0.000064
     11.55212     -2.45266      1.18576        -0.000813      0.000423     -0.000152
      7.53618     -0.98687      9.97070        -0.000372     -0.000477     -0.000251
      2.82057      3.90574      9.22470         0.000813     -0.000423      0.000152
      3.05249      2.92794      6.64132         0.000199      0.000462     -0.000303
      9.10859     -3.22341      2.11121        -0.000549      0.001305     -0.000608
      6.47532     -2.23798      0.32660        -0.001076     -0.001520      0.001537
      5.26410      4.67650      8.29924         0.000549     -0.001305      0.000608
      8.76015      0.52522      1.31457        -0.001055     -0.002366     -0.000604
      7.02937      1.45514      3.59630        -0.000086      0.000708      0.001011
      1.05953      0.64877      5.23409         0.000276     -0.001148      0.001261
     12.15436      0.60598     10.08352         0.001238     -0.000137     -0.000579
      6.83651      2.43995      0.43976         0.000372      0.000477      0.000251
      8.31560      3.68999      4.87430         0.000286      0.000080      0.001089
      6.02607      4.02710      2.92773         0.001031     -0.001175      0.000064
      9.22204      3.19397      2.21271         0.000189      0.000371      0.000517
      7.89737      3.69106     10.08385         0.001076      0.001520     -0.001537
      5.75380      2.87820      5.42422        -0.000072      0.000477      0.000684
     11.32019     -1.47485      3.76914        -0.000199     -0.000462      0.000303
      3.74705     -2.04377      1.24807         0.000595     -0.000739     -0.001004
     14.27187      1.38305      7.84202        -0.000785     -0.001179      0.001084
      6.91215      2.70496      7.75946        -0.001020     -0.001385     -0.000936
      7.46054     -1.25188      2.65099         0.001020      0.001385      0.000936
      0.10082      0.07004      2.56843         0.000785      0.001179     -0.001084
      5.35302     -3.48913      4.43286        -0.000593     -0.002243      0.001901
     11.49078      3.42234      7.76326         0.002263      0.001686     -0.000859
      5.82778     -0.64201      9.48386         0.001273     -0.000125     -0.001351
      2.88191     -1.96925      2.64720        -0.002263     -0.001686      0.000859
      2.15312      2.74377      8.02208         0.000221      0.000169      0.002051
      9.97820     -3.23773      0.71101         0.001646      0.001896     -0.000045
     12.21957     -1.29068      2.38837        -0.000221     -0.000169     -0.002051
      7.56985     -1.52923      6.24376         0.003536     -0.002152     -0.002929
      8.54490      2.09510      0.92659        -0.001273      0.000125      0.001351
      6.80284      2.98232      4.16669        -0.003536      0.002152      0.002929
      9.01967      4.94222      5.97760         0.000593      0.002243     -0.001901
      4.39449      4.69082      9.69944        -0.001646     -0.001896      0.000045
      9.80870      0.99218      4.67956        -0.001544      0.000650      0.000209
      4.56399      0.46090      5.73090         0.001544     -0.000650     -0.000209
      9.33311      1.13645      9.67126         0.000780     -0.002762     -0.001840
      5.03957      0.31663      0.73920        -0.000780      0.002762      0.001840
     12.29057     -0.96478      6.00191        -0.013727     -0.000875      0.012912
      2.08212      2.41786      4.40854         0.013727      0.000875     -0.012912
      1.19548     -0.34865      9.56452        -0.004875     -0.005637     -0.002426
     13.17721      1.80173      0.84594         0.004875      0.005637      0.002426
 -----------------------------------------------------------------------------------
    total drift:                                0.000000     -0.000000     -0.000000
```

The levels, in eV, are:

```
on the mesh  k = 0.0000 0.5000 0.0000  highest filled 2.0919  lowest empty 4.3751
on the mesh  k = 0.5000 0.5000 0.0000  highest filled 2.0648  lowest empty 4.3604
```

The gap is 4.3604 − 2.0919 = 2.2685 eV.

The table follows the longest of each kind of bond that the unstrained crystal has, which are the contacts within 1.2 times an atom's nearest distance and under 1 Å longer than the sum of the covalent radii, or else under 1.1 times that sum, counting only a cation's distances to anions. Together, the steps are:

| strain (%) | stress (GPa) | energy (meV/atom) | volume (Å³/atom) | space group | gap on the mesh (eV) | longest Ag–O (Å) | longest K–O (Å) | longest Rb–O (Å) | longest V–O (Å) |
| --- | --- | --- | --- | --- | --- | --- | --- | --- | --- |
| 0.00 | -0.002 | 0.00 | 15.619 | C2/c | 2.151 | 2.542 | 2.941 | 3.026 | 1.803 |
| 5.37 | 0.961 | 2.52 | 15.617 | P-1 | 2.173 | 2.527 | 2.935 | 3.093 | 1.809 |
| 10.68 | 2.038 | 10.32 | 15.562 | P-1 | 2.163 | 2.525 | 3.006 | 3.186 | 1.816 |
| 15.86 | 3.174 | 23.86 | 15.502 | P-1 | 2.137 | 2.569 | 3.140 | 3.345 | 1.823 |
| 20.54 | 2.054 | 36.68 | 15.877 | P-1 | 2.268 | 3.194 | 4.199 | 4.419 | 1.822 |

In the relaxed steps the other five stresses stay within 0.023 GPa of the unstrained cell's. The first step's rise in stress over its strain is 17.9 GPa, where the elastic tensor, calculated separately, gives 17.6 for a very small one. The work of a step is the mean of stress times volume at its two ends, times its logarithmic strain, summed over the components. Up to step 3 that comes to 24.0 meV per atom, against a rise in energy of 23.9.

The highest stress is 3.17 GPa, at step 3, so the peak lies at a strain between 10.7 and 20.5%. The curve doesn't bend steadily downwards before it, so the steps set no upper limit, and the strength is at least that. At step 4 the bond that has stretched most in proportion, which need not be the longest, is Rb–O, from 3.03 Å at rest to 4.42. By the last relaxed step a new bond has formed, Rb–O, from 3.71 Å at rest to 2.90, so the structure is rearranging and not only stretching. A contact that was no bond at rest counts as a new one once it comes from beyond 1.25 to within 1.15 times its atom's nearest distance at rest, or from beyond 1.5 to within 1.2, if it is then under 1 Å longer than the sum of the covalent radii.

### All the loads

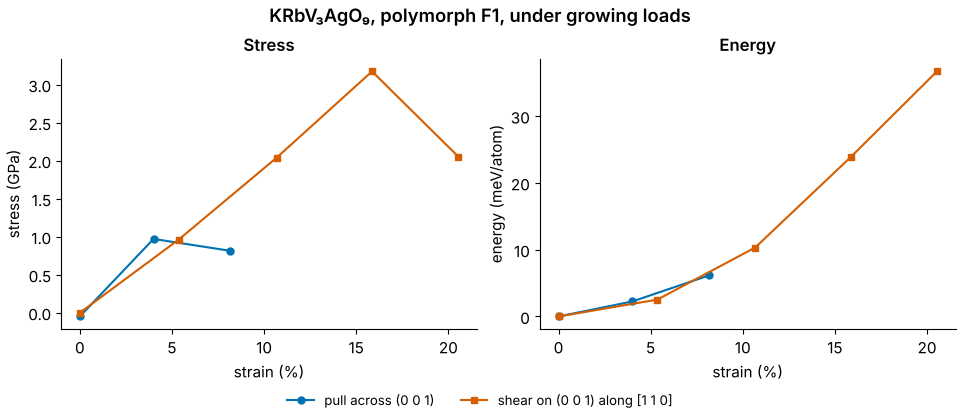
The stress (left) and the energy (right) of polymorph F1 along each load, with the other strains and the atoms relaxed at every step. A curve's peak, which lies near its highest point, is its ideal strength.

These strengths are for a perfect crystal at 0 K, with its symmetry kept, and along these loads alone. The weakest direction may be another, and vibrations and flaws would lower them all. Their ranges come from the steps' size alone, and leave out the k-mesh and the functional's error.
